# Simulated properties of TlPd2Cl5, polymorph S10

The nominal charges in TlPd2Cl5 are Tl +1, Pd +2 and Cl -1. A structure search gave the polymorphs and their orderings their names. “The learned potential” is the interatomic potential of that search. Our DFT code, like VASP, is a plane-wave DFT code. These logs supplement a report on the compound, whose other calculations supply the inputs that aren't derived here.

S10, an ordered state, as relaxed in r²SCAN+rVV10 with no U, in fractional coordinates:
P-1; a 7.695, b 7.721, c 8.108, α 98.5, β 104.5, γ 118.1
Tl 2i 0.254 0.583 0.347
Pd 1a 0.000 0.000 0.000
Pd 1d 0.500 0.000 0.000
Pd 2i 0.739 0.776 0.303
Cl 2i 0.654 0.028 0.295
Cl 2i 0.291 0.286 0.995
Cl 2i 0.248 0.177 0.406
Cl 2i 0.167 0.814 0.015
Cl 2i 0.182 0.473 0.680
Tl has 9 Cl at 3.05–3.54 Å; Pd has 4 Cl at 2.28–2.33 Å.
By those neighbours, the Tl polyhedra share edges with one another and form a three-dimensional network; the Pd polyhedra share corners with one another and form chains. All the bonds between cations and anions together form a three-dimensional network.

A calculation below may use another cell or other axes, or relax the structure again.

## Magnetism of TlPd2Cl5, polymorph S10

These runs look for the magnetic ground state. They fix a Hubbard U, try several fillings of the open shells, and go on to compare spin orders where there are any to compare.

Starting structure, polymorph S10, as r²SCAN+rVV10 relaxed it
atoms  volume (Å³ an atom)
16     24.441

Our DFT code, linear response in r²SCAN+U, polymorph S10, in a first state, with U in = Pd 4.0 eV, cell repeated 1×1×1
Crystal: 16 atoms, lattice volume = 391.054 Å³
Pd (atom 10 and its equivalents): n₀ = 8.9640, χ₀ = -0.1701 eV⁻¹, χ = -0.0988 eV⁻¹, U = 4.227 eV
Pd (atom 11 and its equivalents): n₀ = 8.9721, χ₀ = -0.1634 eV⁻¹, χ = -0.0972 eV⁻¹, U = 4.161 eV
Pd (atom 12 and its equivalents): n₀ = 8.9814, χ₀ = -0.1641 eV⁻¹, χ = -0.0968 eV⁻¹, U = 4.225 eV

U by element, polymorph S10. The U used comes from the state before the last search, as the mean over that element's sites, and the last column is how far it moves when recalculated in that search's lowest state
element  U used (eV)  from             change (eV)
Pd       4.21         linear response  no usable value

Occupation-matrix control in r²SCAN+U, polymorph S10, Pd with 8 electrons: 12 of 12 starts converged, and the lowest 10 end within 1 meV an ion of each other
above lowest (eV an ion)  gap (eV)  moments (μB)
0.0000                    1.57      Pd |m| 0.00 to 0.00

Our DFT code, U-ramping in r²SCAN+U, polymorph S10 (some columns)
ramp step   1: up U = 0.0000 eV  F+E_penalty+E_count = -61708.13266827 eV  (n_scf = 19, accepted)
ramp step   2: up U = 0.2500 eV  F+E_penalty+E_count = -61707.81016273 eV  (n_scf = 9, accepted)
ramp step   3: up U = 0.5000 eV  F+E_penalty+E_count = -61707.49005993 eV  (n_scf = 9, accepted)
ramp step   4: up U = 1.0000 eV  F+E_penalty+E_count = -61706.85651960 eV  (n_scf = 10, accepted)
ramp step   5: up U = 1.5000 eV  F+E_penalty+E_count = -61706.23105138 eV  (n_scf = 10, accepted)
ramp step   6: up U = 2.2500 eV  F+E_penalty+E_count = -61705.30613230 eV  (n_scf = 10, accepted)
ramp step   7: up U = 3.0000 eV  F+E_penalty+E_count = -61704.39504012 eV  (n_scf = 10, accepted)
ramp step   8: up U = 3.7500 eV  F+E_penalty+E_count = -61703.49583263 eV  (n_scf = 10, accepted)
ramp step   9: up U = 4.2100 eV  F+E_penalty+E_count = -61702.94951165 eV  (n_scf = 9, accepted)

The routes to the ground state at that U, polymorph S10. Each is named for its start, which the run is free to leave. The fillings tried have the nominal charge's count of electrons, or one within an electron of it. Where none of them beat the state that the search began with, an element's lowest filling is that state's
route                          E (eV)        gap (eV)  moments (μB)
lowest of all                  -61702.94951  1.567     Pd +0.00,-0.00,+0.00,+0.00
each element's lowest filling  -61702.94951  1.567     Pd +0.00,+0.00,+0.00,+0.00
Our code's search              -61702.94951  1.567     Pd +0.00,+0.00,+0.00,+0.00
U-ramping                      -61702.94951  1.567     Pd +0.00,-0.00,+0.00,+0.00

### Limits

An order is the lowest only among the collinear ones that were tried, and on the one state of the open shells that they started from. Any temperature is for classical spins with fitted couplings. For an open f shell that isn't half filled, those leave out the shell's large anisotropy, and the temperature is no prediction.

## Charges and bonding of TlPd2Cl5 in polymorph S10

It is one ordered structure, in space group P-1.

Bader's analysis divides space at the surfaces across which the electron density has no gradient, so that each nucleus has a basin. The basins were found in the density of all electrons, rebuilt from the projector-augmented waves, with the weights of Yu and Trinkle in critic2. The smooth valence density was then added up in them, since a grid can't resolve the cusps at the nuclei.

The cell has 16 atoms, and these vectors in Å, which fix the axes x, y and z and all fractional coordinates: a₁ = (7.6947, -0.0226, -0.0251); a₂ = (-3.6130, 6.8233, -0.0290); a₃ = (-2.0120, -2.3947, 7.4806). The density is that of r²SCAN+rVV10 in VASP at 600 eV, on a 4×4×3 mesh of k-points, and is tabulated on a grid of 120×120×120 points.

```
       N       E                     dE             d eps       ncg     rms          rms(c)
DAV:   1    -0.260336883223E+03   -0.26034E+03   -0.38053E+00  7144   0.212E+01    0.377E+00
DAV:   2    -0.260116623811E+03    0.22026E+00   -0.87557E-01  8856   0.141E+01    0.209E+00
DAV:   3    -0.260127427854E+03   -0.10804E-01   -0.12650E-01  8200   0.278E+00    0.153E+00
DAV:   4    -0.260130804005E+03   -0.33762E-02   -0.32949E-02  9432   0.202E+00    0.530E-01
DAV:   5    -0.260129442995E+03    0.13610E-02   -0.65452E-03  8192   0.109E+00    0.242E-01
DAV:   6    -0.260129281617E+03    0.16138E-03   -0.30632E-03  9568   0.470E-01    0.954E-02
DAV:   7    -0.260129283324E+03   -0.17076E-05   -0.43791E-04  8800   0.176E-01    0.447E-02
DAV:   8    -0.260129288367E+03   -0.50428E-05   -0.96861E-05  8464   0.648E-02    0.163E-02
DAV:   9    -0.260129290259E+03   -0.18920E-05   -0.40729E-06  3720   0.313E-02
   1 F= -.26012929E+03 E0= -.26012929E+03  d E =-.374172-121
```

This is critic2's table, with the atoms in order of atomic number. Volumes are in bohr³, each of 0.14818 Å³. The last column has the valence electrons in each basin, and the columns cp, ncp and mult, which label the sites, aren't used. Nor are Pop and Lap, the sums of the whole density and its Laplacian, which the cusps spoil.

```
* Integrated atomic properties
# Integrable properties 1 to 4
# Id   cp   ncp   Name  Z   mult     Volume            Pop             Lap          electrons
  1    1    1      Cl   17  --   1.70442796E+02  1.71112566E+01  2.94776927E+01  7.38828170E+00
  2    2    1      Cl   17  --   1.70442796E+02  1.71112566E+01  2.94776935E+01  7.38828170E+00
  3    3    2      Cl   17  --   1.61269140E+02  1.70873030E+01 -6.17507644E+01  7.38257654E+00
  4    4    3      Cl   17  --   1.86407815E+02  1.72131387E+01 -1.33552561E+01  7.50134453E+00
  5    5    4      Cl   17  --   1.70886598E+02  1.74421438E+01  6.02406218E+02  7.38228815E+00
  6    6    4      Cl   17  --   1.70886598E+02  1.74421438E+01  6.02406218E+02  7.38228815E+00
  7    7    5      Cl   17  --   1.85963403E+02  1.73433981E+01 -3.03697947E+00  7.49238439E+00
  8    8    5      Cl   17  --   1.85963403E+02  1.73433981E+01 -3.03697948E+00  7.49238439E+00
  9    9    3      Cl   17  --   1.86407815E+02  1.72131387E+01 -1.33552562E+01  7.50134453E+00
  10   10   2      Cl   17  --   1.61269140E+02  1.70873030E+01 -6.17507644E+01  7.38257654E+00
  11   11   6      Pd   46  --   1.11869530E+02  2.39734515E+02 -1.18356428E+03  1.72846483E+01
  12   12   7      Pd   46  --   1.21558272E+02  2.39730841E+02  6.99082950E+01  1.72809727E+01
  13   13   8      Pd   46  --   1.23157465E+02  4.36884186E+01 -5.33610354E+00  1.73298050E+01
  14   14   8      Pd   46  --   1.23157465E+02  4.36884186E+01 -5.33610339E+00  1.73298050E+01
  15   15   9      Tl   81  --   2.04640215E+02  7.52879723E+01  8.42318737E+00  1.42405099E+01
  16   16   9      Tl   81  --   2.04640215E+02  7.52879723E+01  8.42318737E+00  1.42405099E+01
------------------------------------------------------------------------------------------------
  Sum                            2.63896267E+03  8.89812618E+02 -2.17974616E-09  1.72000001E+02
```

critic2 took 9.2 s, reading the grids included, with 16 threads (Intel(R) Xeon(R) Processor).

The basins hold 172.000 of the cell's 172 valence electrons, and fill 391.05 of its 391.05 Å³. An atom's charge is the valence count that the calculation gives it, less the electrons N in its basin. Its radius is that of a sphere of the basin's volume.

| Site | Atoms | Fractional position | Valence | N | Charge (e) | Volume (Å³) | Radius (Å) |
| --- | --- | --- | --- | --- | --- | --- | --- |
| Tl | 2 | 0.254 0.583 0.347 | 15 | 14.241 | +0.759 | 30.32 | 1.93 |
| Pd1 | 1 | 0.000 0.000 0.000 | 18 | 17.285 | +0.715 | 16.58 | 1.58 |
| Pd2 | 1 | 0.500 0.000 0.000 | 18 | 17.281 | +0.719 | 18.01 | 1.63 |
| Pd3 | 2 | 0.739 0.776 0.303 | 18 | 17.330 | +0.670 | 18.25 | 1.63 |
| Cl1 | 2 | 0.654 0.028 0.295 | 7 | 7.388 | -0.388 | 25.26 | 1.82 |
| Cl2 | 2 | 0.291 0.286 0.995 | 7 | 7.383 | -0.383 | 23.90 | 1.79 |
| Cl3 | 2 | 0.248 0.177 0.406 | 7 | 7.501 | -0.501 | 27.62 | 1.88 |
| Cl4 | 2 | 0.167 0.814 0.015 | 7 | 7.382 | -0.382 | 25.32 | 1.82 |
| Cl5 | 2 | 0.182 0.473 0.680 | 7 | 7.492 | -0.492 | 27.56 | 1.87 |

For an error bar the charges were found again in r²SCAN with lighter settings: 500 eV, a 2×2×2 mesh, a grid of 96×96×96 points and no rVV10.

```
* Integrated atomic properties
# Integrable properties 1 to 4
# Id   cp   ncp   Name  Z   mult     Volume            Pop             Lap          electrons
  1    1    1      Cl   17  --   1.70443468E+02  1.69449093E+01  2.84871595E+01  7.38954478E+00
  2    2    1      Cl   17  --   1.70443468E+02  1.69449093E+01  2.84871607E+01  7.38954478E+00
  3    3    2      Cl   17  --   1.61361820E+02  1.66744741E+01 -2.14955313E+02  7.38610106E+00
  4    4    3      Cl   17  --   1.86481280E+02  1.97165491E+01  8.11380106E-01  7.50384021E+00
  5    5    4      Cl   17  --   1.70953267E+02  1.71673152E+01  1.10786769E+03  7.38433316E+00
  6    6    4      Cl   17  --   1.70953267E+02  1.71673152E+01  1.10786769E+03  7.38433316E+00
  7    7    5      Cl   17  --   1.85976964E+02  1.71961797E+01 -2.03643507E+00  7.49441673E+00
  8    8    5      Cl   17  --   1.85976964E+02  1.71961797E+01 -2.03643506E+00  7.49441673E+00
  9    9    3      Cl   17  --   1.86481280E+02  1.97165491E+01  8.11380159E-01  7.50384021E+00
  10   10   2      Cl   17  --   1.61361820E+02  1.66744741E+01 -2.14955313E+02  7.38610106E+00
  11   11   6      Pd   46  --   1.11793162E+02  4.27200143E+02 -2.13888930E+03  1.72812526E+01
  12   12   7      Pd   46  --   1.21446563E+02  4.27196935E+02  2.81804991E+02  1.72780934E+01
  13   13   8      Pd   46  --   1.22973047E+02  4.37921582E+01  1.13756325E+00  1.73242149E+01
  14   14   8      Pd   46  --   1.22973047E+02  4.37921582E+01  1.13756320E+00  1.73242149E+01
  15   15   9      Tl   81  --   2.04671626E+02  7.59149896E+01  7.23010509E+00  1.42378761E+01
  16   16   9      Tl   81  --   2.04671626E+02  7.59149896E+01  7.23010509E+00  1.42378761E+01
------------------------------------------------------------------------------------------------
  Sum                            2.63896267E+03  1.26921023E+03 -2.89990432E-09  1.72000000E+02
```

critic2 took 2.9 s, reading the grids included, with 16 threads (Intel(R) Xeon(R) Processor).

Then they were found with those settings in the hybrid HSE06.

```
       N       E                     dE             d eps       ncg     rms          rms(c)
DAV:   1    -0.555946245216E+02   -0.55595E+02   -0.23853E+00  1998   0.131E+01    0.337E+00
DAV:   2    -0.556770091668E+02   -0.82385E-01   -0.49616E-01  2766   0.446E+00    0.270E+00
DAV:   3    -0.556771047101E+02   -0.95543E-04   -0.33931E-02  2428   0.108E+00    0.237E+00
DAV:   4    -0.556739223022E+02    0.31824E-02   -0.56382E-03  1980   0.627E-01    0.179E+00
DAV:   5    -0.556721420696E+02    0.17802E-02   -0.11906E-03  1064   0.402E-01    0.137E+00
DAV:   6    -0.556713373437E+02    0.80473E-03   -0.18360E-03  1262   0.245E-01    0.104E+00
DAV:   7    -0.556709769854E+02    0.36036E-03   -0.50069E-04   884   0.234E-01    0.781E-01
DAV:   8    -0.556707915765E+02    0.18541E-03   -0.47390E-04   812   0.210E-01    0.584E-01
DAV:   9    -0.556707138801E+02    0.77696E-04   -0.35997E-04   794   0.204E-01    0.437E-01
DAV:  10    -0.556706845300E+02    0.29350E-04   -0.30008E-04   790   0.173E-01    0.326E-01
DAV:  11    -0.556706806935E+02    0.38365E-05   -0.25225E-04   786   0.175E-01    0.242E-01
DAV:  12    -0.556706888158E+02   -0.81223E-05   -0.21903E-04   782   0.146E-01    0.179E-01
DAV:  13    -0.556707010708E+02   -0.12255E-04   -0.17681E-04   776   0.150E-01    0.132E-01
DAV:  14    -0.556707137885E+02   -0.12718E-04   -0.14634E-04   776   0.120E-01
   1 F= -.55670714E+02 E0= -.55670714E+02  d E =-.502665E-77
```

```
* Integrated atomic properties
# Integrable properties 1 to 4
# Id   cp   ncp   Name  Z   mult     Volume            Pop             Lap          electrons
  1    1    1      Cl   17  --   1.70632743E+02  1.69535047E+01  3.09528497E+01  7.39800532E+00
  2    2    1      Cl   17  --   1.70632744E+02  1.69535047E+01  3.09528540E+01  7.39800534E+00
  3    3    2      Cl   17  --   1.61615179E+02  1.66812969E+01 -1.78199856E+02  7.39280437E+00
  4    4    3      Cl   17  --   1.87106057E+02  1.97293240E+01  2.49177427E+00  7.51647148E+00
  5    5    4      Cl   17  --   1.71066908E+02  1.71742833E+01  1.01178449E+03  7.39126918E+00
  6    6    4      Cl   17  --   1.71066907E+02  1.71742833E+01  1.01178467E+03  7.39126918E+00
  7    7    5      Cl   17  --   1.86430811E+02  1.72083174E+01 -2.45281070E+00  7.50635998E+00
  8    8    5      Cl   17  --   1.86430809E+02  1.72083174E+01 -2.45284386E+00  7.50635997E+00
  9    9    3      Cl   17  --   1.87106055E+02  1.97293240E+01  2.49172726E+00  7.51647146E+00
  10   10   2      Cl   17  --   1.61615177E+02  1.66812968E+01 -1.78199628E+02  7.39280439E+00
  11   11   6      Pd   46  --   1.11516746E+02  4.27194718E+02 -1.94239964E+03  1.72689602E+01
  12   12   7      Pd   46  --   1.20830128E+02  4.27188079E+02  1.97614738E+02  1.72630560E+01
  13   13   8      Pd   46  --   1.22525544E+02  4.37839521E+01  1.90691328E+00  1.73159410E+01
  14   14   8      Pd   46  --   1.22525546E+02  4.37839519E+01  1.90693514E+00  1.73159410E+01
  15   15   9      Tl   81  --   2.03930645E+02  7.58893938E+01  5.90888189E+00  1.42131405E+01
  16   16   9      Tl   81  --   2.03930666E+02  7.58893991E+01  5.90895342E+00  1.42131408E+01
------------------------------------------------------------------------------------------------
  Sum                            2.63896267E+03  1.26922295E+03 -2.20286278E-09  1.72000000E+02
```

The error bar is the root of the sum of the squares of the two changes in each element's mean. It covers the settings and the choice between these two functionals, and not the choice of how to divide space.

| Element | First run (e) | Lighter settings (e) | HSE06 (e) | ± |
| --- | --- | --- | --- | --- |
| Tl | +0.759 | +0.762 | +0.787 | 0.025 |
| Pd | +0.694 | +0.698 | +0.709 | 0.012 |
| Cl | -0.429 | -0.432 | -0.441 | 0.010 |

Hirshfeld's rule divides space otherwise. It shares the density at each point among the atoms in proportion to their free, neutral densities, and usually gives smaller charges. Here it was applied to the smooth valence density of the first run.

```
* Integrated atomic properties
# Integrable properties 1 to 4
# Id   cp   ncp   Name  Z   mult     Volume            Pop             Lap          electrons
  1    1    1      Cl   17  --   1.52925281E+02  1.68751466E+01 -2.19419991E-01  7.15407263E+00
  2    2    1      Cl   17  --   1.52925281E+02  1.68751466E+01 -2.19419991E-01  7.15407263E+00
  3    3    2      Cl   17  --   1.47999177E+02  1.68706667E+01 -1.69182837E-01  7.16786373E+00
  4    4    3      Cl   17  --   1.61886883E+02  1.69549891E+01 -3.57560350E-01  7.24434711E+00
  5    5    4      Cl   17  --   1.53023858E+02  1.72054419E+01 -4.53471743E-01  7.14744380E+00
  6    6    4      Cl   17  --   1.53023858E+02  1.72054419E+01 -4.53471743E-01  7.14744380E+00
  7    7    5      Cl   17  --   1.61400978E+02  1.70779472E+01 -3.64435362E-01  7.22774875E+00
  8    8    5      Cl   17  --   1.61400978E+02  1.70779472E+01 -3.64435362E-01  7.22774875E+00
  9    9    3      Cl   17  --   1.61886883E+02  1.69549891E+01 -3.57560350E-01  7.24434711E+00
  10   10   2      Cl   17  --   1.47999177E+02  1.68706667E+01 -1.69182837E-01  7.16786373E+00
  11   11   6      Pd   46  --   1.30101611E+02  2.40083041E+02  4.67220877E-01  1.76295702E+01
  12   12   7      Pd   46  --   1.39519080E+02  2.40082019E+02  3.46726192E-01  1.76286546E+01
  13   13   8      Pd   46  --   1.38370680E+02  4.40086595E+01 -2.96451566E-01  1.76463302E+01
  14   14   8      Pd   46  --   1.38370680E+02  4.40086595E+01 -2.96451566E-01  1.76463302E+01
  15   15   9      Tl   81  --   2.69064130E+02  7.58309281E+01  1.45354832E+00  1.47830820E+01
  16   16   9      Tl   81  --   2.69064130E+02  7.58309281E+01  1.45354832E+00  1.47830820E+01
------------------------------------------------------------------------------------------------
  Sum                            2.63896267E+03  8.89812618E+02  3.27709793E-09  1.72000001E+02
```

critic2 took 27.3 s, reading the grids included, with 16 threads (Intel(R) Xeon(R) Processor).

| Element | Valence | Mean N | Hirshfeld charge (e) | Bader charge (e) |
| --- | --- | --- | --- | --- |
| Tl | 15 | 14.783 | +0.217 | +0.759 |
| Pd | 18 | 17.638 | +0.362 | +0.694 |
| Cl | 7 | 7.188 | -0.188 | -0.429 |

The nominal charges are oxidation states that were assumed with the composition, and not calculated, so they need not be this structure's. Against them the mean Bader charges are Tl +0.76 for +1 (76%), Pd +0.69 for +2 (35%) and Cl -0.43 for -1 (43%).

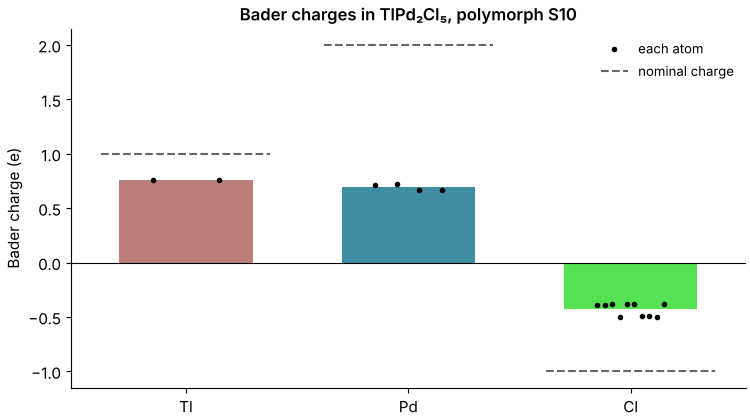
The Bader charge of each atom (dots) and each element's mean (bars), with the assumed nominal charges (dashed).

Neighbours are pairs with no third atom in the sphere that they span, and within 1.2 times either atom's nearest distance, with each distance scaled by the two covalent radii. A contact with under a fifth of the density of the densest one between the same elements is left out, as is one whose line dips twice. Along each pair's straight line the density of all electrons was interpolated, and its least value found. That lies close to the bond critical point of an unbent bond. It is low where closed shells touch, and higher where electrons are shared. Its place divides the distance into two radii.

| Pair | Distance (Å) | In the cell | Least density (e/Å³) | First radius (Å) | Second radius (Å) |
| --- | --- | --- | --- | --- | --- |
| Pd3–Cl5 | 2.283 | 2 | 0.645 | 1.10 | 1.19 |
| Pd3–Cl3 | 2.301 | 2 | 0.623 | 1.10 | 1.20 |
| Pd1–Cl2 | 2.306 | 2 | 0.611 | 1.11 | 1.20 |
| Pd2–Cl1 | 2.317 | 2 | 0.595 | 1.11 | 1.20 |
| Pd2–Cl4 | 2.320 | 2 | 0.587 | 1.11 | 1.21 |
| Pd3–Cl2 | 2.326 | 2 | 0.573 | 1.12 | 1.21 |
| Pd1–Cl4 | 2.330 | 2 | 0.575 | 1.12 | 1.21 |
| Pd3–Cl1 | 2.332 | 2 | 0.565 | 1.12 | 1.21 |
| Tl–Cl5 | 3.051 | 2 | 0.156 | 1.53 | 1.53 |
| Tl–Cl5 | 3.126 | 2 | 0.133 | 1.56 | 1.56 |
| Tl–Cl3 | 3.221 | 2 | 0.113 | 1.61 | 1.61 |
| Tl–Cl3 | 3.239 | 2 | 0.110 | 1.62 | 1.62 |
| Tl–Cl4 | 3.425 | 2 | 0.075 | 1.71 | 1.71 |
| Tl–Cl1 | 3.512 | 2 | 0.059 | 1.76 | 1.76 |
| Tl–Cl4 | 3.539 | 2 | 0.061 | 1.80 | 1.73 |
| Tl–Cl2 | 3.544 | 2 | 0.059 | 1.81 | 1.74 |
| Tl–Cl1 | 3.544 | 2 | 0.065 | 1.77 | 1.77 |
| Tl–Pd3 | 3.438 | 2 | 0.089 | 1.72 | 1.72 |

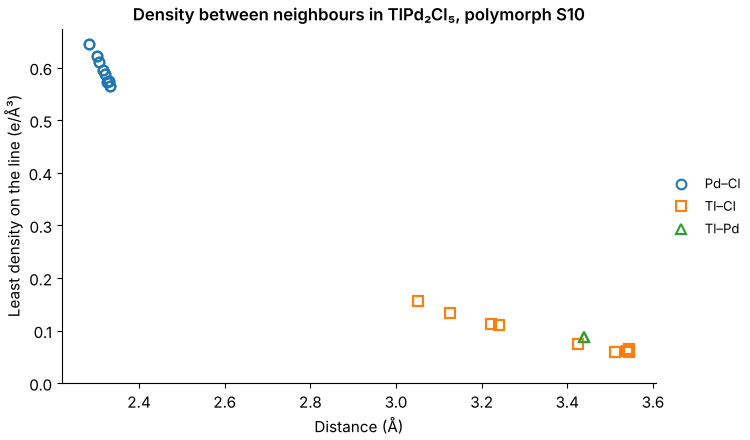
The least electron density on the straight line between each pair of neighbours, against their distance.

This is the density in e/Å³ along the densest contact of each pair of elements, against the share of the way from the first atom to the second.

| Share | Pd–Cl, 2.28 Å | Tl–Cl, 3.05 Å | Tl–Pd, 3.44 Å |
| --- | --- | --- | --- |
| 0.15 | 19.3 | 17.4 | 12.3 |
| 0.20 | 11.1 | 6.97 | 4.29 |
| 0.25 | 6.14 | 2.71 | 1.56 |
| 0.30 | 3.03 | 1.13 | 0.651 |
| 0.35 | 1.54 | 0.529 | 0.311 |
| 0.40 | 0.907 | 0.281 | 0.167 |
| 0.45 | 0.679 | 0.18 | 0.107 |
| 0.50 | 0.651 | 0.156 | 0.0887 |
| 0.55 | 0.744 | 0.188 | 0.102 |
| 0.60 | 0.932 | 0.28 | 0.154 |
| 0.65 | 1.21 | 0.463 | 0.278 |
| 0.70 | 1.56 | 0.784 | 0.582 |
| 0.75 | 1.92 | 1.28 | 1.41 |
| 0.80 | 2.63 | 1.86 | 3.79 |
| 0.85 | 8.11 | 2.71 | 9.76 |

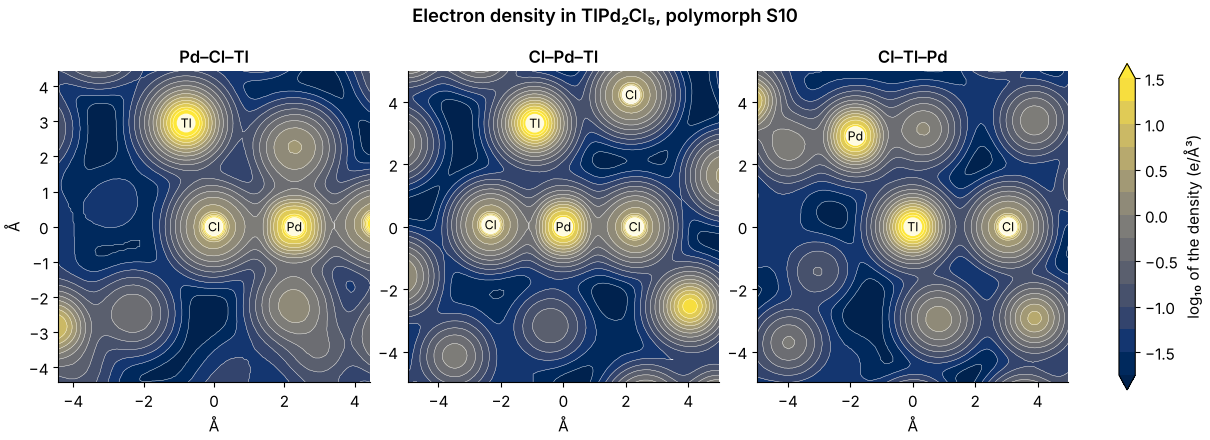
The density of all electrons in planes through Pd–Cl–Tl, Cl–Pd–Tl and Cl–Tl–Pd, with contours a quarter of a decade apart. Atoms within 0.35 Å of a plane are labelled.

The electron localisation function, ELF, is near 1 where electrons pair, 0.5 in a uniform gas, and near 0 between closed shells. It was found from the smooth valence orbitals on a grid of 48×48×50 points, so it is only qualitative near a nucleus, and means nothing inside the cores. These are its values along the same lines.

| Share | Pd–Cl | Tl–Cl | Tl–Pd |
| --- | --- | --- | --- |
| 0.25 | 0.53 | 0.23 | 0.34 |
| 0.30 | 0.40 | 0.35 | 0.42 |
| 0.35 | 0.25 | 0.35 | 0.37 |
| 0.40 | 0.17 | 0.23 | 0.25 |
| 0.45 | 0.20 | 0.12 | 0.12 |
| 0.50 | 0.37 | 0.11 | 0.07 |
| 0.55 | 0.61 | 0.28 | 0.10 |
| 0.60 | 0.78 | 0.60 | 0.18 |
| 0.65 | 0.84 | 0.82 | 0.26 |
| 0.70 | 0.83 | 0.89 | 0.36 |
| 0.75 | 0.78 | 0.90 | 0.49 |

| Pair | Mean ELF where the density is least |
| --- | --- |
| Pd–Cl | 0.26 |
| Tl–Cl | 0.06 |
| Tl–Pd | 0.07 |

Its maxima above 0.6 that lie over 0.45 Å from every nucleus mark bonding pairs, lone pairs, or the closed outer shell of an anion or a cation. One this close to a heavy atom can lie inside its core. In a void with almost no density the function is unreliable. Those over 0.5 Å beyond the nearest atom's covalent radius aren't listed. This is the highest beside each site.

| Nearest site | ELF | Fractional position | Distance (Å) | Next nearest | Its distance (Å) |
| --- | --- | --- | --- | --- | --- |
| Cl2 | 0.92 | 0.729 0.625 0.980 | 0.78 | Pd1 | 2.60 |
| Cl1 | 0.92 | 0.438 0.000 0.660 | 0.83 | Pd2 | 2.68 |
| Cl4 | 0.92 | 0.188 0.812 0.120 | 0.83 | Pd1 | 2.61 |
| Cl5 | 0.91 | 0.771 0.458 0.220 | 0.79 | Pd3 | 2.59 |
| Cl3 | 0.91 | 0.312 0.125 0.400 | 0.78 | Pd3 | 2.60 |
| Pd3 | 0.72 | 0.750 0.729 0.260 | 0.52 | Cl5 | 1.95 |
| Pd2 | 0.72 | 0.583 0.021 0.040 | 0.57 | Cl4 | 1.95 |
| Pd1 | 0.72 | 0.083 0.021 0.020 | 0.55 | Cl4 | 1.98 |

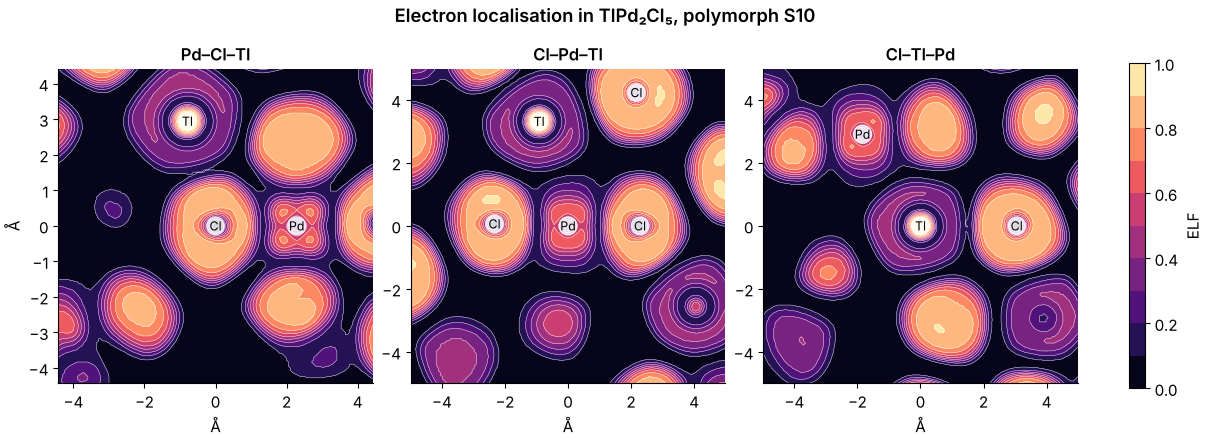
The electron localisation function of the valence electrons in planes through Pd–Cl–Tl, Cl–Pd–Tl and Cl–Tl–Pd. Atoms within 0.35 Å of a plane are labelled, and values inside their cores mean nothing. Any specks or ragged edges where the density is low are numerical noise.

VASP averages an electron's electrostatic energy in the smooth density over a small sphere round each nucleus. Between atoms of one element, a lower energy tends to bind the core electrons more tightly. It isn't a core level, which also feels exchange and correlation, and the true shape of the atom's own shells inside its sphere. So calculated core levels can split by more or less. These are VASP's values in eV, with the atoms in order of atomic number.

```
 average (electrostatic) potential at core
       1-151.6970       2-151.6970       3-151.7362       4-150.7612       5-151.8294
       6-151.8294       7-150.6917       8-150.6917       9-150.7612      10-151.7362
      11-100.3734      12-100.3371      13-100.1404      14-100.1404      15 -55.4877
      16 -55.4877
```

| Site | Energy at the core (eV) | Below the element's mean (eV) | Madelung potential of the Bader charges (V) | Of the nominal charges (V) |
| --- | --- | --- | --- | --- |
| Tl | -55.488 | 0.00 | -5.38 | -8.41 |
| Pd1 | -100.373 | +0.13 | -6.33 | -16.50 |
| Pd2 | -100.337 | +0.09 | -6.45 | -17.06 |
| Pd3 | -100.140 | -0.11 | -6.18 | -16.37 |
| Cl1 | -151.697 | +0.35 | +3.76 | +10.19 |
| Cl2 | -151.736 | +0.39 | +3.81 | +11.05 |
| Cl3 | -150.761 | -0.58 | +4.35 | +9.63 |
| Cl4 | -151.829 | +0.49 | +3.85 | +10.09 |
| Cl5 | -150.692 | -0.65 | +3.79 | +7.73 |

The Madelung potentials are Ewald sums over point charges at the other nuclei. A higher one binds electrons more tightly, but it leaves out the atom's own charge and the shapes of its neighbours, so it need not follow small shifts. Their energy, E = ½ Σ qV, is -1.33 eV per atom with the Bader charges and -7.71 with the nominal ones.

## Powder patterns and thermal motion of polymorph S10

DFT here is VASP in r²SCAN+rVV10.

The phonons here are calculated in the learned interatomic potential that was used for the structure search.

A powder pattern is how a laboratory would recognise the phase. The lines' places follow from the cell by Bragg's law, λ = 2d sin θ, and their strengths from the structure factor F = Σ f·exp(−2π² g·U·g)·exp(2πi g·r), summed over the atoms. Here g is the reciprocal vector of length 1/d, r an atom's place, U its tensor of mean square displacements, and f its scattering strength. For X-rays f starts at the atomic number and falls with sin θ/λ, and for neutrons it's a fixed length, which doesn't grow with the atomic number. Both come from standard tables for neutral, natural atoms. The wavelength is set to λ = 1.5406 Å (copper Kα₁) throughout.

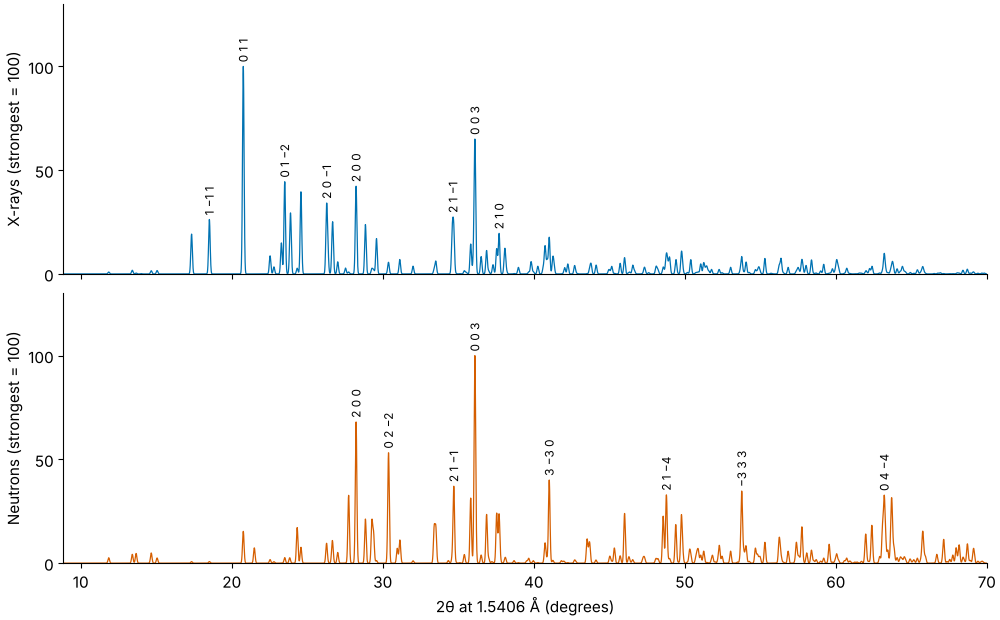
The calculated powder pattern of S10, for X-rays (top) and neutrons (bottom). Lines are given a full width of 0.12°, and some strong peaks are labelled, in the conventional cell of S10, by the reflection that adds the most at their top.

### Polymorph S10

DFT's static cell, in P-1, has a = 7.695, b = 7.721 and c = 8.108 Å, with α = 98.5°, β = 104.5° and γ = 118.1°. No thermal expansion could be calculated for it, so that cell is used, and a warm sample's lines would shift.

#### Thermal motion

An atom of mass m has U = Σ E·e·e*/(m·ω²), averaged over the mesh's wave vectors and summed over the branches, where E is a mode's energy with its zero-point part and e the atom's part of its eigenvector. These come from the learned potential's harmonic phonons, on a mesh of 10×10×10. A finite mesh misses a little of the longest waves' motion. At 300 K the distinct sites have the following, in Å², with B = 8π²U for the mean.

| Element and Wyckoff letter | x | y | z | Least U | Middle | Greatest | Mean U | B |
| --- | --- | --- | --- | --- | --- | --- | --- | --- |
| Cl i | 0.6542 | 0.0282 | 0.2952 | 0.0164 | 0.0229 | 0.0394 | 0.0262 | 2.07 |
| Cl i | 0.2914 | 0.2860 | 0.9950 | 0.0148 | 0.0213 | 0.0266 | 0.0209 | 1.65 |
| Cl i | 0.2481 | 0.1773 | 0.4057 | 0.0171 | 0.0358 | 0.0442 | 0.0323 | 2.55 |
| Cl i | 0.1669 | 0.8143 | 0.0147 | 0.0160 | 0.0198 | 0.0396 | 0.0251 | 1.99 |
| Cl i | 0.1825 | 0.4731 | 0.6797 | 0.0168 | 0.0344 | 0.0440 | 0.0317 | 2.50 |
| Pd a | 0.0000 | 0.0000 | 0.0000 | 0.0124 | 0.0150 | 0.0193 | 0.0156 | 1.23 |
| Pd d | 0.5000 | 0.0000 | 0.0000 | 0.0116 | 0.0172 | 0.0256 | 0.0181 | 1.43 |
| Pd i | 0.7389 | 0.7759 | 0.3035 | 0.0146 | 0.0173 | 0.0205 | 0.0175 | 1.38 |
| Tl i | 0.2545 | 0.5833 | 0.3466 | 0.0309 | 0.0320 | 0.0635 | 0.0421 | 3.33 |

| T (K) | Mean U of Cl | Mean U of Pd | Mean U of Tl |
| --- | --- | --- | --- |
| 0 | 0.0038 | 0.0018 | 0.0026 |
| 100 | 0.0100 | 0.0060 | 0.0142 |
| 200 | 0.0185 | 0.0115 | 0.0281 |
| 300 | 0.0273 | 0.0172 | 0.0421 |
| 400 | 0.0361 | 0.0228 | 0.0561 |
| 600 | 0.0540 | 0.0341 | 0.0841 |
| 900 | 0.0808 | 0.0512 | 0.1262 |

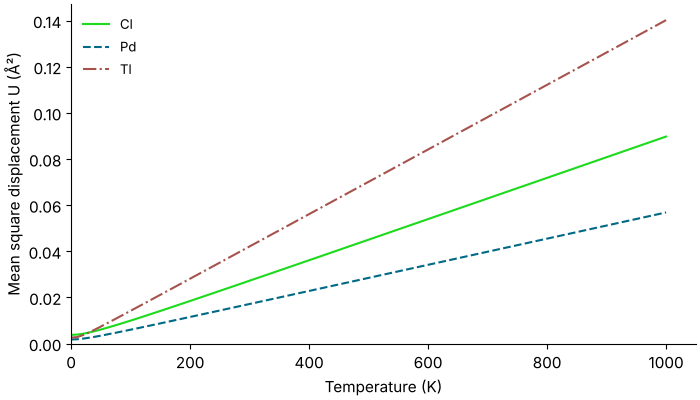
The harmonic mean square displacement along one direction in S10, averaged over directions and over each element's atoms. What remains at 0 K is zero-point motion.

#### The strongest X-ray line, worked through

For 0 1 1, d = 4.2744 Å, so 2θ = 20.76° and sin θ/λ = 0.1170 per Å. Each element's sum is over its atoms in the calculated cell of 16, and holds their phases and thermal factors.

| Element | f (electrons) | Sum, real part | Imaginary part |
| --- | --- | --- | --- |
| Cl | 14.69 | −0.903 | 0.000 |
| Pd | 42.27 | 3.671 | 0.000 |
| Tl | 75.56 | 1.700 | 0.000 |

Adding f times each sum gives |F| = 270.4 electrons. The line's strength is |F|² times the number of equivalent reflections, 2, times the Lorentz and polarisation factor (1 + cos²2θ)/(sin²θ·cos θ) = 58.7. Neutrons have the same form without the factor 1 + cos²2θ.

#### Lines

From 2θ = 3.1° to 70°, 236 distinct reflections reach 1% of the strongest for X-rays or for neutrons. These are the 150 strongest. Reflections that overlap are listed apart.

| h k l | d (Å) | 2θ (°) | Equivalents | X-ray F (electrons) | X-ray strength (strongest = 100) | Neutron F (fm) | Neutron strength (strongest = 100) |
| --- | --- | --- | --- | --- | --- | --- | --- |
| 0 0 1 | 7.4595 | 11.85 | 2 | 14.7 | 0.9 | 6.6 | 3.6 |
| 1 −1 0 | 6.5950 | 13.41 | 2 | 23.0 | 1.8 | 9.6 | 5.8 |
| 0 1 0 | 6.4738 | 13.67 | 2 | 11.6 | 0.4 | 10.2 | 6.4 |
| 1 0 −1 | 6.0341 | 14.67 | 2 | 23.6 | 1.6 | 11.3 | 6.7 |
| 0 1 −1 | 5.8792 | 15.06 | 2 | 24.9 | 1.6 | 8.2 | 3.4 |
| −1 1 1 | 5.1102 | 17.34 | 2 | 98.3 | 19.2 | 5.1 | 1.0 |
| 1 −1 1 | 4.7874 | 18.52 | 2 | 123.1 | 26.3 | 5.6 | 1.0 |
| 0 1 1 | 4.2744 | 20.76 | 2 | 270.4 | 100.0 | 28.0 | 21.0 |
| 1 0 1 | 4.1308 | 21.49 | 2 | 2.0 | 0.0 | 20.1 | 10.1 |
| 1 1 −1 | 3.9419 | 22.54 | 2 | 87.0 | 8.7 | 10.2 | 2.4 |
| 1 0 −2 | 3.8982 | 22.79 | 2 | 54.9 | 3.4 | 6.5 | 0.9 |
| 1 −2 0 | 3.8169 | 23.29 | 2 | 117.8 | 14.9 | 2.6 | 0.1 |
| 0 1 −2 | 3.7812 | 23.51 | 2 | 205.1 | 44.4 | 13.2 | 3.7 |
| 0 0 2 | 3.7298 | 23.84 | 2 | 7.3 | 0.1 | 13.0 | 3.5 |
| −2 1 1 | 3.7272 | 23.85 | 2 | 86.5 | 7.7 | 1.4 | 0.0 |
| 2 −1 0 | 3.7203 | 23.90 | 2 | 152.6 | 23.8 | 2.3 | 0.1 |
| 1 1 0 | 3.6550 | 24.33 | 2 | 52.9 | 2.8 | 34.5 | 23.5 |
| 1 −2 1 | 3.6184 | 24.58 | 2 | 202.9 | 39.6 | 23.3 | 10.5 |
| 2 0 −1 | 3.3886 | 26.28 | 2 | 190.5 | 30.3 | 27.6 | 13.0 |
| 0 2 −1 | 3.3785 | 26.36 | 2 | 117.4 | 11.5 | 4.6 | 0.4 |
| −1 1 2 | 3.3419 | 26.65 | 2 | 106.2 | 9.2 | 25.3 | 10.7 |
| 1 1 −2 | 3.3371 | 26.69 | 2 | 148.1 | 17.7 | 17.9 | 5.3 |
| 2 −2 0 | 3.2975 | 27.02 | 2 | 86.1 | 5.8 | 20.9 | 7.1 |
| −1 2 1 | 3.2134 | 27.74 | 2 | 35.8 | 1.0 | 54.0 | 44.8 |
| 1 −1 2 | 3.1589 | 28.23 | 2 | 104.9 | 7.9 | 17.6 | 4.6 |
| 2 0 0 | 3.1582 | 28.23 | 2 | 219.0 | 34.4 | 77.3 | 88.8 |
| −2 2 1 | 3.0920 | 28.85 | 2 | 186.4 | 23.8 | 45.2 | 29.2 |
| −2 1 2 | 3.0477 | 29.28 | 2 | 62.0 | 2.6 | 44.2 | 27.1 |
| 2 −1 1 | 3.0364 | 29.39 | 2 | 55.2 | 2.0 | 37.0 | 18.9 |
| 2 0 −2 | 3.0170 | 29.58 | 2 | 161.9 | 17.0 | 11.3 | 1.7 |
| 0 2 −2 | 2.9396 | 30.38 | 2 | 93.5 | 5.4 | 75.1 | 73.0 |
| 1 −2 2 | 2.8860 | 30.96 | 2 | 0.3 | 0.0 | 27.9 | 9.8 |
| 1 1 1 | 2.8713 | 31.12 | 2 | 107.0 | 6.7 | 29.6 | 10.9 |
| 0 1 2 | 2.8683 | 31.16 | 2 | 25.0 | 0.4 | 20.4 | 5.1 |
| 1 0 2 | 2.7941 | 32.01 | 2 | 82.5 | 3.7 | 11.5 | 1.5 |
| 0 2 1 | 2.6801 | 33.41 | 2 | 66.3 | 2.2 | 45.9 | 22.8 |
| 1 0 −3 | 2.6717 | 33.51 | 2 | 109.9 | 6.0 | 45.7 | 22.6 |
| 1 2 −1 | 2.5909 | 34.59 | 2 | 169.7 | 13.3 | 15.4 | 2.4 |
| 2 0 1 | 2.5875 | 34.64 | 2 | 150.1 | 10.4 | 13.5 | 1.9 |
| 2 1 −1 | 2.5828 | 34.70 | 2 | 198.3 | 18.1 | 70.2 | 49.8 |
| −3 1 1 | 2.5335 | 35.40 | 2 | 58.7 | 1.5 | 24.2 | 5.7 |
| 2 −3 0 | 2.5047 | 35.82 | 2 | 178.9 | 13.7 | 66.5 | 42.1 |
| −1 2 2 | 2.4923 | 36.01 | 2 | 117.2 | 5.8 | 4.8 | 0.2 |
| 1 2 −2 | 2.4883 | 36.07 | 2 | 3.3 | 0.0 | 26.9 | 6.8 |
| 0 0 3 | 2.4865 | 36.09 | 2 | 329.5 | 45.9 | 103.1 | 100.0 |
| 1 −3 0 | 2.4844 | 36.12 | 2 | 221.2 | 20.6 | 61.5 | 35.5 |
| 3 −2 0 | 2.4587 | 36.52 | 2 | 142.7 | 8.4 | 24.2 | 5.4 |
| 2 0 −3 | 2.4356 | 36.87 | 2 | 167.3 | 11.3 | 59.6 | 32.1 |
| 2 −3 1 | 2.4267 | 37.01 | 2 | 58.8 | 1.4 | 18.3 | 3.0 |
| 1 2 0 | 2.4086 | 37.30 | 2 | 106.0 | 4.4 | 5.0 | 0.2 |
| 2 −2 2 | 2.3937 | 37.54 | 2 | 176.5 | 12.1 | 61.2 | 32.8 |
| −3 1 2 | 2.3843 | 37.70 | 2 | 128.5 | 6.3 | 46.9 | 19.1 |
| 2 1 0 | 2.3838 | 37.71 | 2 | 185.4 | 13.2 | 38.7 | 13.0 |
| −2 1 3 | 2.3618 | 38.07 | 2 | 155.6 | 9.1 | 11.7 | 1.2 |
| 0 2 −3 | 2.3585 | 38.13 | 2 | 115.6 | 5.0 | 19.2 | 3.1 |
| 1 −3 2 | 2.3086 | 38.98 | 2 | 94.3 | 3.2 | 6.3 | 0.3 |
| 0 3 −1 | 2.2703 | 39.67 | 2 | 53.2 | 1.0 | 20.1 | 3.2 |
| −3 2 2 | 2.2617 | 39.82 | 2 | 132.1 | 5.9 | 4.2 | 0.1 |
| 1 −2 3 | 2.2378 | 40.27 | 2 | 105.8 | 3.7 | 6.9 | 0.4 |
| 3 −2 1 | 2.2124 | 40.75 | 2 | 192.8 | 12.0 | 40.3 | 12.3 |
| 2 1 −3 | 2.2054 | 40.89 | 2 | 141.2 | 6.4 | 19.8 | 2.9 |
| 3 −3 0 | 2.1983 | 41.02 | 2 | 234.7 | 17.5 | 85.8 | 54.9 |
| 0 3 −2 | 2.1862 | 41.26 | 2 | 152.4 | 7.3 | 15.7 | 1.8 |
| 1 2 −3 | 2.1822 | 41.34 | 2 | 107.7 | 3.6 | 3.0 | 0.1 |
| 0 2 2 | 2.1372 | 42.25 | 2 | 127.1 | 4.8 | 7.2 | 0.4 |
| 3 −1 1 | 2.1156 | 42.70 | 2 | 116.4 | 3.9 | 16.8 | 2.0 |
| 1 2 1 | 2.0774 | 43.53 | 2 | 22.4 | 0.1 | 48.0 | 15.5 |
| 3 −3 1 | 2.0721 | 43.65 | 2 | 8.4 | 0.0 | 29.4 | 5.8 |
| 1 0 3 | 2.0694 | 43.71 | 2 | 100.2 | 2.8 | 39.8 | 10.6 |
| 2 0 2 | 2.0654 | 43.80 | 2 | 127.2 | 4.4 | 3.3 | 0.1 |
| 3 0 −3 | 2.0114 | 45.04 | 2 | 62.4 | 1.0 | 26.8 | 4.6 |
| 1 1 −4 | 2.0060 | 45.16 | 2 | 118.6 | 3.6 | 13.4 | 1.1 |
| 1 0 −4 | 1.9987 | 45.34 | 2 | 34.2 | 0.3 | 40.0 | 10.0 |
| 1 −3 3 | 1.9828 | 45.72 | 2 | 143.3 | 5.1 | 28.0 | 4.8 |
| 2 2 −2 | 1.9709 | 46.01 | 2 | 178.8 | 7.9 | 73.4 | 32.9 |
| 2 0 −4 | 1.9491 | 46.56 | 2 | 128.3 | 3.9 | 17.3 | 1.8 |
| 0 3 1 | 1.9195 | 47.32 | 2 | 107.2 | 2.7 | 23.9 | 3.3 |
| 1 −4 1 | 1.8731 | 48.57 | 2 | 115.2 | 2.9 | 73.9 | 30.4 |
| 2 1 −4 | 1.8655 | 48.78 | 2 | 158.8 | 5.4 | 81.0 | 36.3 |
| 0 0 4 | 1.8649 | 48.79 | 2 | 23.3 | 0.1 | 25.7 | 3.6 |
| −4 2 2 | 1.8636 | 48.83 | 2 | 146.8 | 4.6 | 34.2 | 6.5 |
| −4 1 1 | 1.8578 | 48.99 | 2 | 184.1 | 7.2 | 22.0 | 2.7 |
| −4 1 2 | 1.8434 | 49.40 | 2 | 70.3 | 1.0 | 65.1 | 23.0 |
| 1 2 −4 | 1.8430 | 49.41 | 2 | 154.6 | 5.0 | 22.0 | 2.6 |
| 2 −3 3 | 1.8305 | 49.77 | 2 | 199.3 | 8.2 | 73.6 | 28.9 |
| −4 3 1 | 1.8289 | 49.82 | 2 | 121.6 | 3.0 | 20.4 | 2.2 |
| 2 2 0 | 1.8275 | 49.86 | 2 | 92.1 | 1.7 | 33.5 | 6.0 |
| 4 −3 0 | 1.8120 | 50.32 | 2 | 34.6 | 0.2 | 38.8 | 7.9 |
| 2 −4 2 | 1.8092 | 50.40 | 2 | 184.9 | 6.8 | 29.0 | 4.4 |
| 3 1 −3 | 1.7956 | 50.81 | 2 | 45.8 | 0.4 | 33.0 | 5.6 |
| 3 −1 2 | 1.7928 | 50.89 | 2 | 65.9 | 0.8 | 39.3 | 8.0 |
| −2 4 1 | 1.7874 | 51.06 | 2 | 157.8 | 4.8 | 32.1 | 5.3 |
| 1 −2 4 | 1.7810 | 51.25 | 2 | 165.6 | 5.3 | 39.5 | 7.9 |
| 1 3 0 | 1.7744 | 51.46 | 2 | 132.9 | 3.4 | 10.0 | 0.5 |
| 1 1 3 | 1.7622 | 51.84 | 2 | 15.7 | 0.0 | 30.2 | 4.6 |
| 3 1 0 | 1.7481 | 52.29 | 2 | 48.4 | 0.4 | 47.6 | 11.1 |
| −4 3 2 | 1.7426 | 52.47 | 2 | 56.7 | 0.6 | 30.6 | 4.6 |
| 2 1 2 | 1.7253 | 53.04 | 2 | 133.9 | 3.2 | 40.6 | 7.9 |
| −3 3 3 | 1.7034 | 53.77 | 2 | 214.5 | 7.9 | 99.0 | 46.1 |
| 4 −3 1 | 1.6998 | 53.90 | 2 | 67.7 | 0.8 | 40.1 | 7.5 |
| 0 3 −4 | 1.6965 | 54.01 | 2 | 57.9 | 0.6 | 31.4 | 4.6 |
| 0 4 −1 | 1.6948 | 54.07 | 2 | 178.0 | 5.4 | 42.3 | 8.3 |
| 2 0 3 | 1.6774 | 54.67 | 2 | 110.9 | 2.0 | 46.1 | 9.7 |
| 1 −3 4 | 1.6736 | 54.81 | 2 | 0.5 | 0.0 | 32.0 | 4.7 |
| 2 2 −4 | 1.6685 | 54.99 | 2 | 72.4 | 0.9 | 28.5 | 3.7 |
| 0 1 4 | 1.6598 | 55.30 | 2 | 214.6 | 7.5 | 55.2 | 13.7 |
| 2 2 1 | 1.6344 | 56.24 | 2 | 142.7 | 3.2 | 47.9 | 10.0 |
| 1 0 4 | 1.6333 | 56.28 | 2 | 28.7 | 0.1 | 33.3 | 4.9 |
| 4 0 −3 | 1.6310 | 56.37 | 2 | 192.9 | 5.8 | 24.7 | 2.7 |
| 0 4 0 | 1.6185 | 56.84 | 2 | 84.1 | 1.1 | 41.6 | 7.4 |
| 4 −1 1 | 1.6044 | 57.39 | 2 | 67.4 | 0.7 | 52.3 | 11.6 |
| 3 0 2 | 1.5995 | 57.58 | 2 | 82.0 | 1.0 | 28.7 | 3.5 |
| 3 −3 3 | 1.5958 | 57.72 | 2 | 128.4 | 2.4 | 39.8 | 6.7 |
| −1 3 3 | 1.5949 | 57.76 | 2 | 168.2 | 4.1 | 65.8 | 18.2 |
| 4 −4 1 | 1.5881 | 58.03 | 2 | 156.6 | 3.6 | 12.9 | 0.7 |
| −1 2 4 | 1.5869 | 58.08 | 2 | 13.8 | 0.0 | 38.3 | 6.1 |
| 2 −2 4 | 1.5794 | 58.38 | 2 | 89.6 | 1.1 | 28.8 | 3.4 |
| 4 0 0 | 1.5791 | 58.39 | 2 | 198.8 | 5.7 | 35.6 | 5.2 |
| −4 1 4 | 1.5595 | 59.20 | 2 | 182.9 | 4.6 | 28.7 | 3.3 |
| 0 2 −5 | 1.5510 | 59.56 | 2 | 37.8 | 0.2 | 55.1 | 12.2 |
| 2 −5 1 | 1.5393 | 60.06 | 2 | 166.4 | 3.7 | 27.3 | 3.0 |
| 1 −4 4 | 1.4965 | 61.96 | 2 | 43.7 | 0.2 | 48.7 | 9.0 |
| −1 4 2 | 1.4956 | 62.00 | 2 | 101.5 | 1.3 | 56.0 | 11.8 |
| −3 1 5 | 1.4876 | 62.37 | 2 | 82.5 | 0.8 | 61.3 | 14.1 |
| 5 −3 0 | 1.4868 | 62.41 | 2 | 154.7 | 3.0 | 57.7 | 12.4 |
| −1 1 5 | 1.4761 | 62.91 | 2 | 52.5 | 0.3 | 33.7 | 4.2 |
| 1 4 −1 | 1.4722 | 63.10 | 2 | 103.9 | 1.3 | 74.2 | 20.2 |
| 5 −2 0 | 1.4701 | 63.20 | 2 | 140.2 | 2.4 | 60.1 | 13.3 |
| −5 1 2 | 1.4700 | 63.20 | 2 | 92.1 | 1.0 | 36.3 | 4.8 |
| 0 4 −4 | 1.4698 | 63.21 | 2 | 215.9 | 5.6 | 77.3 | 21.9 |
| 2 2 −5 | 1.4681 | 63.30 | 2 | 127.2 | 1.9 | 61.3 | 13.7 |
| 1 −5 2 | 1.4650 | 63.44 | 2 | 70.1 | 0.6 | 47.9 | 8.4 |
| −5 2 3 | 1.4613 | 63.62 | 2 | 97.4 | 1.1 | 32.7 | 3.9 |
| −3 5 1 | 1.4604 | 63.67 | 2 | 86.1 | 0.9 | 72.6 | 19.1 |
| 3 −5 2 | 1.4596 | 63.71 | 2 | 91.4 | 1.0 | 68.4 | 17.0 |
| 2 1 3 | 1.4589 | 63.74 | 2 | 160.3 | 3.0 | 60.1 | 13.1 |
| 4 1 −1 | 1.4565 | 63.86 | 2 | 43.9 | 0.2 | 50.0 | 9.0 |
| 2 −4 4 | 1.4430 | 64.53 | 2 | 91.4 | 1.0 | 32.4 | 3.7 |
| −5 3 3 | 1.4190 | 65.76 | 2 | 166.5 | 3.1 | 73.4 | 18.7 |
| 2 −5 3 | 1.4155 | 65.94 | 2 | 15.4 | 0.0 | 33.3 | 3.8 |
| −5 4 2 | 1.4015 | 66.68 | 2 | 7.3 | 0.0 | 36.3 | 4.5 |
| 4 1 −4 | 1.3929 | 67.15 | 2 | 42.6 | 0.2 | 65.6 | 14.5 |
| −4 1 5 | 1.3821 | 67.75 | 2 | 36.9 | 0.1 | 40.1 | 5.4 |
| 3 −3 4 | 1.3782 | 67.96 | 2 | 23.6 | 0.1 | 54.1 | 9.7 |
| 1 4 −4 | 1.3744 | 68.18 | 2 | 56.1 | 0.3 | 56.3 | 10.5 |
| 5 −2 1 | 1.3701 | 68.42 | 2 | 132.9 | 1.8 | 33.3 | 3.6 |
| 3 −2 4 | 1.3651 | 68.70 | 2 | 142.1 | 2.0 | 51.3 | 8.6 |
| 4 −3 3 | 1.3646 | 68.74 | 2 | 57.0 | 0.3 | 37.8 | 4.6 |
| −5 2 4 | 1.3582 | 69.10 | 2 | 60.3 | 0.4 | 41.8 | 5.7 |
| 5 0 −2 | 1.3573 | 69.15 | 2 | 63.5 | 0.4 | 40.9 | 5.4 |

### Limits

As a test, six supercells were drawn from the harmonic phonons' own distribution of displacements, with zero-point motion. This is the rms force that the harmonic constants miss in them, as a share of the whole, at the first of 100, 300 and 600 K where it passes 40%. The test's supercell is smaller than the phonons', and has harmonic constants of its own. A large share need not shift an element's mean frequency much.

| T (K) | All atoms of S10 | Cl | Pd | Tl |
| --- | --- | --- | --- | --- |
| 300 | 26% | 27% | 21% | 51% |

Texture, absorption, anomalous scattering and diffuse scattering are left out. No thermal expansion could be calculated for S10, so its cell is the static one, and a warm sample's lines would shift. For Tl in S10 51% of the rms force isn't harmonic at 300 K, so that element's motion is rough from there. No separate long-range electric term is added to the phonons, so the splitting of longitudinal from transverse optical modes is missing at Γ and rough near it.

## Local structure and the atoms' vibrations of polymorph S10

The phonons here are calculated in the learned interatomic potential that was used for the structure search.

Total scattering and X-ray absorption fine structure see distances between atoms, blurred by vibration. Neighbours tend to move together, so the blur is less than their separate motions would give. For two atoms joined by the unit vector d, the mean square relative displacement is σ² = d·U₁·d + d·U₂·d − 2⟨(d·u₁)(d·u₂)⟩, where U is an atom's own mean square displacement and the last term is summed over all the phonons with their phases.

### Polymorph S10

The phonons are the learned potential's, from a supercell of 1568 atoms and a mesh of 10×10×10 wave vectors. Distances are those of its static structure, with no thermal expansion.

#### Near contacts

Each row is a set of contacts that symmetry makes equal, in the first shell of its two elements. Two elements are listed if their shortest distance is within 1.25 times the larger of their nearest-neighbour distances. A shell ends at the widest gap in their distances that begins within 1.35 times the shortest. σ² is in Å². The last column is the share of the two atoms' separate motion at 300 K that their moving together removes.

| Pair | Length (Å) | In the primitive cell | σ² at 20 K | σ² at 100 K | σ² at 200 K | σ² at 300 K | σ² at 450 K | σ² at 600 K | Correlation |
| --- | --- | --- | --- | --- | --- | --- | --- | --- | --- |
| Pd–Cl | 2.268 | 2 | 0.0018 | 0.0019 | 0.0022 | 0.0028 | 0.0038 | 0.0048 | 92% |
| Pd–Cl | 2.282 | 2 | 0.0019 | 0.0019 | 0.0023 | 0.0029 | 0.0039 | 0.0051 | 92% |
| Pd–Cl | 2.290 | 2 | 0.0019 | 0.0020 | 0.0024 | 0.0030 | 0.0042 | 0.0054 | 90% |
| Pd–Cl | 2.303 | 2 | 0.0020 | 0.0021 | 0.0026 | 0.0033 | 0.0046 | 0.0059 | 91% |
| Pd–Cl | 2.311 | 2 | 0.0021 | 0.0022 | 0.0027 | 0.0034 | 0.0048 | 0.0061 | 89% |
| Pd–Cl | 2.312 | 2 | 0.0020 | 0.0022 | 0.0027 | 0.0035 | 0.0049 | 0.0063 | 90% |
| Pd–Cl | 2.321 | 2 | 0.0021 | 0.0022 | 0.0028 | 0.0036 | 0.0049 | 0.0064 | 90% |
| Pd–Cl | 2.321 | 2 | 0.0021 | 0.0022 | 0.0028 | 0.0036 | 0.0050 | 0.0065 | 90% |
| Tl–Cl | 3.034 | 2 | 0.0045 | 0.0077 | 0.0136 | 0.0198 | 0.0294 | 0.0390 | 70% |
| Tl–Cl | 3.100 | 2 | 0.0048 | 0.0084 | 0.0151 | 0.0221 | 0.0327 | 0.0435 | 67% |
| Tl–Cl | 3.191 | 2 | 0.0059 | 0.0122 | 0.0226 | 0.0333 | 0.0496 | 0.0660 | 58% |
| Tl–Cl | 3.199 | 2 | 0.0058 | 0.0107 | 0.0196 | 0.0288 | 0.0428 | 0.0569 | 59% |
| Tl–Cl | 3.491 | 2 | 0.0069 | 0.0175 | 0.0333 | 0.0494 | 0.0737 | 0.0981 | 41% |
| Tl–Cl | 3.529 | 2 | 0.0077 | 0.0249 | 0.0481 | 0.0716 | 0.1071 | 0.1426 | 15% |
| Tl–Cl | 3.540 | 2 | 0.0058 | 0.0140 | 0.0263 | 0.0389 | 0.0579 | 0.0771 | 29% |
| Tl–Cl | 3.553 | 2 | 0.0067 | 0.0161 | 0.0304 | 0.0451 | 0.0673 | 0.0895 | 36% |
| Tl–Cl | 3.553 | 2 | 0.0065 | 0.0188 | 0.0358 | 0.0532 | 0.0795 | 0.1058 | 33% |
| Tl–Pd | 3.462 | 2 | 0.0039 | 0.0104 | 0.0199 | 0.0296 | 0.0443 | 0.0590 | 41% |

Where a shell is narrow, a measurement sees its thermal σ² and the static variance of its lengths added together. By kind, and split at any gap of over 0.2 Å, these are:

| Pair | Contacts in the primitive cell | Mean length (Å) | Static variance (Å²) | Thermal σ² at 20 K (Å²) | At 300 K | Range of lengths (Å) | Range of σ² at 300 K |
| --- | --- | --- | --- | --- | --- | --- | --- |
| Pd–Cl | 16 | 2.301 | 0.0003 | 0.0020 | 0.0033 | 2.268 to 2.321 | 0.0028 to 0.0036 |
| Tl–Cl from 3.03 Å | 8 | 3.131 | 0.0046 | 0.0052 | 0.0260 | 3.034 to 3.199 | 0.0198 to 0.0333 |
| Tl–Cl from 3.49 Å | 10 | 3.533 | 0.0005 | 0.0067 | 0.0516 | 3.491 to 3.553 | 0.0389 to 0.0716 |
| Tl–Pd | 2 | 3.462 | 0.0000 | 0.0039 | 0.0296 | 3.462 to 3.462 | 0.0296 to 0.0296 |

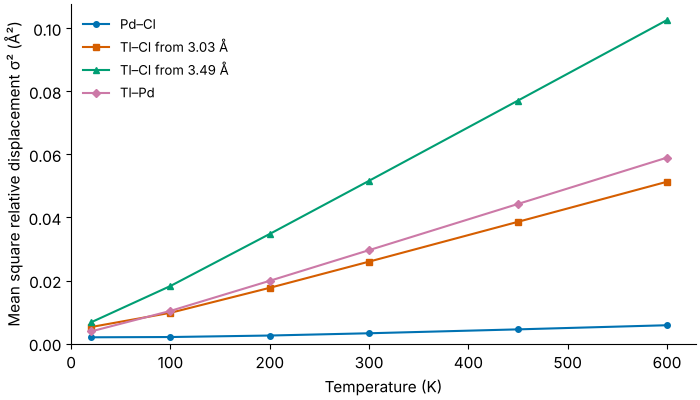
The mean σ² of each kind of near contact in S10. A stiff bond has a small value that rises slowly.

#### Pair distribution

Every pair within 13.5 Å adds a Gaussian of variance σ² at its distance. With ρᵢⱼ(r) the pairs of two elements per Å and per atom, each counted from both of its atoms, ρ the atoms per Å³ and w an element's weight, G(r) = Σ wᵢ·wⱼ·ρᵢⱼ(r)/(⟨w⟩²·r) − 4πr·ρ. Here ρ = 1/24.437. For X-rays w is taken as the atomic number, and for neutrons it is the natural element's scattering length in pymatgen's table. At 300 K, in 1/Å²:

| r (Å) | X-rays | neutrons |
| --- | --- | --- |
| 1.20 | −0.62 | −0.62 |
| 1.30 | −0.67 | −0.67 |
| 1.40 | −0.72 | −0.72 |
| 1.50 | −0.77 | −0.77 |
| 1.60 | −0.82 | −0.82 |
| 1.70 | −0.87 | −0.87 |
| 1.80 | −0.93 | −0.93 |
| 1.90 | −0.98 | −0.98 |
| 2.00 | −1.03 | −1.03 |
| 2.10 | −1.07 | −1.07 |
| 2.20 | −0.03 | 0.00 |
| 2.30 | 3.16 | 3.28 |
| 2.40 | −0.17 | −0.14 |
| 2.50 | −1.26 | −1.26 |
| 2.60 | −1.33 | −1.33 |
| 2.70 | −1.34 | −1.35 |
| 2.80 | −1.25 | −1.27 |
| 2.90 | −0.95 | −0.98 |
| 3.00 | −0.44 | −0.29 |
| 3.10 | 0.17 | 1.03 |
| 3.20 | 0.63 | 2.36 |
| 3.30 | 0.74 | 2.43 |
| 3.40 | 0.61 | 1.52 |
| 3.50 | 0.55 | 0.79 |
| 3.60 | 0.57 | 0.48 |
| 3.70 | 0.60 | 0.23 |
| 3.80 | 0.40 | −0.08 |
| 3.90 | −0.31 | −0.39 |
| 4.00 | −0.72 | −0.49 |
| 4.10 | −0.57 | −0.39 |
| 4.20 | −0.35 | −0.28 |
| 4.30 | −0.31 | −0.27 |
| 4.40 | −0.35 | −0.28 |
| 4.50 | −0.10 | 0.25 |
| 4.60 | 0.36 | 1.05 |
| 4.70 | 0.39 | 0.11 |
| 4.80 | 0.32 | −0.54 |
| 4.90 | 0.27 | −0.66 |
| 5.00 | 0.26 | −0.70 |
| 5.10 | 0.38 | −0.71 |
| 5.20 | 0.64 | −0.62 |
| 5.30 | 0.87 | −0.47 |
| 5.40 | 0.90 | −0.33 |
| 5.50 | 0.81 | −0.17 |
| 5.60 | 0.74 | 0.12 |
| 5.70 | 0.63 | 0.49 |
| 5.80 | 0.44 | 0.81 |
| 5.90 | 0.07 | 0.92 |
| 6.00 | −0.38 | 0.75 |
| 6.10 | −0.68 | 0.45 |
| 6.20 | −0.75 | 0.17 |
| 6.30 | −0.64 | −0.02 |
| 6.40 | −0.47 | −0.14 |
| 6.50 | −0.40 | −0.28 |
| 6.60 | −0.45 | −0.43 |
| 6.70 | −0.59 | −0.55 |
| 6.80 | −0.78 | −0.63 |
| 6.90 | −0.94 | −0.66 |
| 7.00 | −0.99 | −0.65 |
| 7.10 | −0.91 | −0.58 |
| 7.20 | −0.70 | −0.38 |
| 7.30 | −0.35 | −0.02 |
| 7.40 | 0.10 | 0.52 |
| 7.50 | 0.66 | 1.08 |
| 7.60 | 1.15 | 1.40 |
| 7.70 | 1.38 | 1.28 |
| 7.80 | 1.37 | 0.89 |
| 7.90 | 1.31 | 0.53 |
| 8.00 | 1.17 | 0.27 |

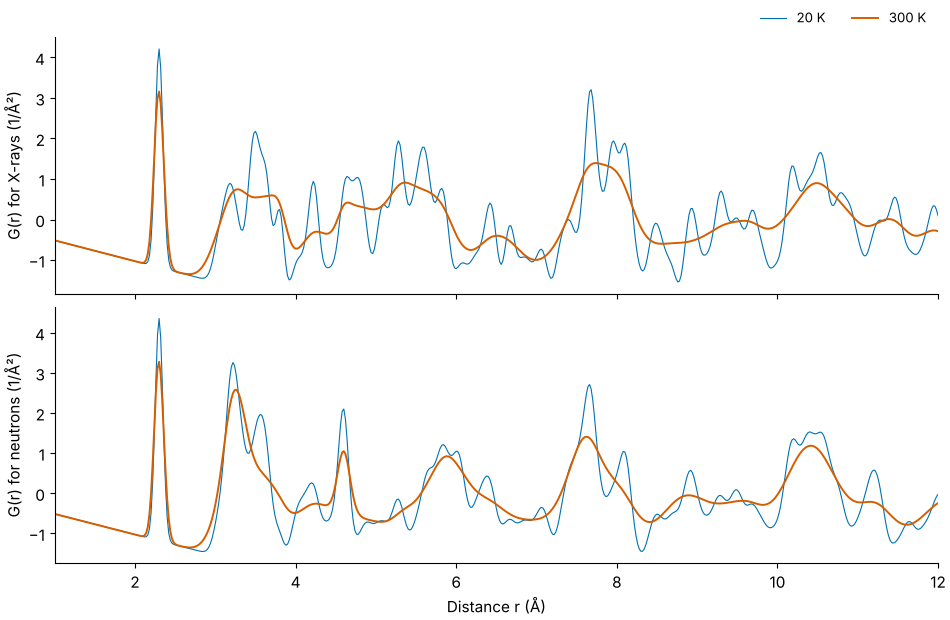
The reduced pair distribution function of S10 at 20 and 300 K, weighted for X-rays and for neutrons. The peaks' widths come from harmonic vibration alone, with no instrument's blur.

#### Kinetic energies and isotopes

An atom's kinetic energy K is half of its share of every mode's energy, and its mean force constant is its mass times its mean square angular frequency. K exceeds the classical 3kT/2 by an amount that, when hot, goes as the force constant over the mass, so among one element's sites the stiffest draws the heavy isotopes most. Modes too soft to count elsewhere are given their classical energy here. For a nominal isotope one unit heavier than the element's mean mass m, whether or not it has one, ln β = (K/kT − 3/2)/(m + 1), to first order in the mass. For the first site below at 300 K that is (43.021/25.852 − 1.5)/(35.45 + 1) = 4.50×10⁻³. Between two phases at equilibrium the difference of their 1000 ln β is the vibrational part of the fractionation, per thousand. In the heaviest elements the nucleus's size matters more.

| Element | Atoms | Nearest neighbour (Å) | K at 20 K (meV) | K at 300 K | K at 600 K | Force constant (N/m) | 1000 ln β at 300 K | At 600 K |
| --- | --- | --- | --- | --- | --- | --- | --- | --- |
| Cl | 2 | 2.303 | 20.334 | 43.021 | 79.732 | 123 | 4.50 | 1.15 |
| Cl | 2 | 2.290 | 21.119 | 43.172 | 79.808 | 128 | 4.66 | 1.19 |
| Cl | 2 | 2.282 | 15.902 | 41.643 | 79.023 | 83 | 3.04 | 0.78 |
| Cl | 2 | 2.311 | 20.312 | 42.979 | 79.709 | 122 | 4.46 | 1.14 |
| Cl | 2 | 2.268 | 16.694 | 41.888 | 79.150 | 90 | 3.30 | 0.85 |
| Pd | 1 | 2.290 | 15.123 | 41.544 | 78.975 | 242 | 1.00 | 0.26 |
| Pd | 1 | 2.303 | 15.109 | 41.487 | 78.944 | 236 | 0.98 | 0.25 |
| Pd | 2 | 2.268 | 14.963 | 41.587 | 78.999 | 246 | 1.01 | 0.26 |
| Tl | 2 | 3.034 | 4.320 | 38.933 | 77.634 | 25 | 0.03 | 0.01 |

### Limits

As a test, six supercells were drawn from the harmonic phonons' own distribution of displacements, with zero-point motion. This is the rms force that the harmonic constants miss in them, as a share of the whole, at the first of 100, 300 and 600 K where it passes 40%. The test's supercell is smaller than the phonons', and has harmonic constants of its own. A large share need not shift an element's mean frequency much.

| T (K) | All atoms of S10 | Cl | Pd | Tl |
| --- | --- | --- | --- | --- |
| 300 | 26% | 27% | 21% | 51% |

The motion is harmonic, so the peaks are symmetric. These values have no error bar of their own. For Tl in S10 51% of the rms force isn't harmonic at 300 K, so that element's motion is rough from there. No separate long-range electric term is added to the phonons, so the splitting of longitudinal from transverse optical modes is missing at Γ and rough near it.

## Carrier masses of TlPd2Cl5 (S10)

The bands are VASP's, in r²SCAN, with a Hubbard U where the polymorph has one.

The values are those of state S10, which stands for the polymorph.

### The bands

The cell, in Å, is the one relaxed in r²SCAN+rVV10, with 16 atoms. Tensors below are in its Cartesian frame, directions in square brackets are the nearest short multiples of its vectors, within 8°, and k-points are fractions of its reciprocal vectors.

```
    7.6947    -0.0226    -0.0251
   -3.6130     6.8233    -0.0290
   -2.0120    -2.3947     7.4806
```

The density was found in r²SCAN without spin–orbit coupling, in VASP, with plane waves to 500 eV on a 4×4×4 mesh. rVV10, which serves the forces, is left out.

VASP printed these iterations, with the energy, its change and the residuals:

```
       N       E                     dE             d eps       ncg     rms          rms(c)
DAV:   1    -0.265300706772E+03   -0.26530E+03   -0.31382E+00 10145   0.159E+01    0.304E+00
DAV:   2    -0.265217107958E+03    0.83599E-01   -0.52911E-01 13584   0.970E+00    0.193E+00
DAV:   3    -0.265222396698E+03   -0.52887E-02   -0.65663E-02 11508   0.208E+00    0.150E+00
DAV:   4    -0.265226844757E+03   -0.44481E-02   -0.28332E-02 14304   0.150E+00    0.402E-01
DAV:   5    -0.265224671887E+03    0.21729E-02   -0.78529E-03 11053   0.116E+00    0.197E-01
DAV:   6    -0.265224825835E+03   -0.15395E-03   -0.25853E-03 11808   0.261E-01    0.545E-02
DAV:   7    -0.265224811666E+03    0.14168E-04   -0.21245E-04  8392   0.128E-01    0.286E-02
DAV:   8    -0.265224817353E+03   -0.56868E-05   -0.25288E-05  4752   0.612E-02    0.146E-02
DAV:   9    -0.265224821505E+03   -0.41514E-05   -0.15189E-05  4752   0.393E-02    0.944E-03
DAV:  10    -0.265224820918E+03    0.58707E-06   -0.92422E-06  4752   0.334E-02
   1 F= -.26522482E+03 E0= -.26522482E+03  d E =-.247115E-19
```

Transport needs the bands' slopes within a few kT of each edge, which a uniform mesh smooths over where a valley is narrow. So the levels were found on an 8×6×6 mesh, and its spacing was then halved, up to three times, wherever a band bends sharply near an edge. That gave 253 distinct k-points, 148 of them on the uniform mesh. 14 valence and 4 conduction bands come within 1.2 eV of the edges, and BoltzTraP2 fitted each by a Fourier series that reaches 93 Å in real space. The density, the levels and the fit took 1685 s on 16 CPUs (AMD EPYC).

These are the levels in eV that VASP returned at the 160 k-points that come nearest to either edge, with the nearest first. V1 is the highest valence level and C1 the lowest conduction level.

| k | V3 | V2 | V1 | C1 | C2 | C3 |
| --- | --- | --- | --- | --- | --- | --- |
| (0.5, 0.5, 0) | 1.5601 | 1.6220 | 1.9521 | 3.0579 | 3.2306 | 3.6361 |
| (0.312, −0.25, −0.25) | 1.5459 | 1.7036 | 1.7458 | 3.0210 | 3.3812 | 3.6163 |
| (0.438, 0.5, 0.083) | 1.5555 | 1.6411 | 1.9481 | 3.0760 | 3.2350 | 3.6647 |
| (0.438, −0.417, 0) | 1.5503 | 1.6269 | 1.9477 | 3.0531 | 3.2417 | 3.6079 |
| (0.375, −0.417, 0.083) | 1.5374 | 1.6602 | 1.9476 | 3.0617 | 3.2553 | 3.6341 |
| (0.312, −0.25, −0.333) | 1.5426 | 1.6875 | 1.7193 | 3.0245 | 3.4068 | 3.7213 |
| (0.312, −0.25, −0.167) | 1.5491 | 1.6868 | 1.8140 | 3.0247 | 3.3499 | 3.5250 |
| (0.375, −0.333, −0.25) | 1.5748 | 1.7012 | 1.7730 | 3.0254 | 3.3380 | 3.6760 |
| (0.5, 0.417, 0) | 1.5611 | 1.6134 | 1.9453 | 3.0850 | 3.2349 | 3.6208 |
| (0.438, 0.5, 0) | 1.5463 | 1.6432 | 1.9445 | 3.0765 | 3.2421 | 3.6196 |
| (0.375, −0.333, −0.167) | 1.5523 | 1.6837 | 1.8412 | 3.0282 | 3.3132 | 3.5901 |
| (0.375, −0.333, −0.333) | 1.6000 | 1.6917 | 1.7369 | 3.0297 | 3.3588 | 3.7739 |
| (0.438, −0.417, 0.083) | 1.5655 | 1.6296 | 1.9412 | 3.0555 | 3.2375 | 3.6532 |
| (0.312, −0.333, −0.25) | 1.5499 | 1.7437 | 1.7467 | 3.0321 | 3.3804 | 3.6654 |
| (0.312, −0.333, −0.167) | 1.5467 | 1.7297 | 1.8063 | 3.0324 | 3.3544 | 3.5697 |
| (0.5, 0.417, 0.083) | 1.5607 | 1.6216 | 1.9391 | 3.0785 | 3.2386 | 3.6382 |
| (0.25, −0.167, −0.167) | 1.5710 | 1.6794 | 1.7946 | 3.0326 | 3.3634 | 3.4904 |
| (0.25, −0.167, −0.333) | 1.5476 | 1.6894 | 1.7060 | 3.0329 | 3.4359 | 3.6928 |
| (0.312, −0.25, −0.417) | 1.5784 | 1.6603 | 1.7230 | 3.0330 | 3.4218 | 3.8129 |
| (0.438, −0.333, 0) | 1.5581 | 1.5947 | 1.9381 | 3.0810 | 3.2522 | 3.5684 |
| (0.312, −0.25, −0.083) | 1.5436 | 1.6643 | 1.8741 | 3.0335 | 3.3195 | 3.4717 |
| (0.375, −0.333, 0.083) | 1.5473 | 1.6310 | 1.9364 | 3.0497 | 3.2581 | 3.5980 |
| (0.5, 0.5, 0.083) | 1.5649 | 1.6371 | 1.9356 | 3.0560 | 3.2345 | 3.6556 |
| (0.312, −0.333, 0.083) | 1.5225 | 1.6735 | 1.9353 | 3.0483 | 3.2828 | 3.5747 |
| (0.375, −0.417, 0) | 1.5268 | 1.6679 | 1.9352 | 3.0592 | 3.2687 | 3.5781 |
| (0.375, −0.333, −0.083) | 1.5352 | 1.6580 | 1.9005 | 3.0364 | 3.2881 | 3.5410 |
| (0.312, −0.333, −0.333) | 1.5644 | 1.7049 | 1.7552 | 3.0374 | 3.3995 | 3.7735 |
| (0.375, −0.333, 0) | 1.5323 | 1.6365 | 1.9341 | 3.0450 | 3.2673 | 3.5440 |
| (0, 0.5, 0) | 1.5545 | 1.7420 | 1.9338 | 3.2874 | 3.4374 | 3.7370 |
| (0.375, −0.333, −0.417) | 1.6267 | 1.6676 | 1.7349 | 3.0380 | 3.3716 | 3.8578 |
| (0.312, −0.333, −0.083) | 1.5338 | 1.7067 | 1.8709 | 3.0382 | 3.3255 | 3.5143 |
| (0.375, 0.5, 0.167) | 1.5482 | 1.6835 | 1.9329 | 3.1228 | 3.2557 | 3.7383 |
| (0.438, −0.417, −0.25) | 1.5972 | 1.6971 | 1.8030 | 3.0401 | 3.2927 | 3.7376 |
| (0.438, −0.417, −0.167) | 1.5692 | 1.6764 | 1.8680 | 3.0407 | 3.2728 | 3.6580 |
| (0.312, −0.25, 0.5) | 1.6201 | 1.6421 | 1.7306 | 3.0421 | 3.4224 | 3.8493 |
| (0.312, −0.25, 0) | 1.5370 | 1.6446 | 1.9107 | 3.0429 | 3.2942 | 3.4734 |
| (0.375, −0.417, 0.167) | 1.5560 | 1.6716 | 1.9281 | 3.0622 | 3.2561 | 3.7253 |
| (0.312, −0.333, 0) | 1.5216 | 1.6846 | 1.9169 | 3.0447 | 3.2991 | 3.5167 |
| (0.375, −0.25, −0.25) | 1.5623 | 1.6616 | 1.7771 | 3.0449 | 3.3534 | 3.6214 |
| (0.5, 0.333, 0) | 1.5539 | 1.6020 | 1.9265 | 3.1519 | 3.2498 | 3.5818 |
| (0.312, −0.333, −0.417) | 1.6004 | 1.6815 | 1.7583 | 3.0452 | 3.4078 | 3.8654 |
| (0.438, −0.417, −0.333) | 1.6236 | 1.7024 | 1.7566 | 3.0453 | 3.3112 | 3.8260 |
| (0.375, −0.25, −0.333) | 1.5801 | 1.6649 | 1.7157 | 3.0455 | 3.3769 | 3.7173 |
| (0.375, −0.333, 0.5) | 1.6408 | 1.6599 | 1.7381 | 3.0463 | 3.3725 | 3.9065 |
| (0.438, −0.417, −0.083) | 1.5498 | 1.6482 | 1.9215 | 3.0468 | 3.2549 | 3.6097 |
| (0.312, −0.333, 0.167) | 1.5315 | 1.6770 | 1.9241 | 3.0496 | 3.2855 | 3.6648 |
| (0.375, 0.5, 0) | 1.5269 | 1.6862 | 1.9236 | 3.1223 | 3.2804 | 3.5858 |
| (0.312, −0.25, 0.417) | 1.6058 | 1.6565 | 1.7574 | 3.0484 | 3.4053 | 3.7974 |
| (0.438, −0.333, −0.083) | 1.5495 | 1.6131 | 1.9227 | 3.0702 | 3.2663 | 3.5682 |
| (0.312, −0.25, 0.083) | 1.5368 | 1.6352 | 1.9191 | 3.0489 | 3.2818 | 3.5279 |
| (0.375, −0.417, −0.167) | 1.5607 | 1.7179 | 1.8291 | 3.0489 | 3.3121 | 3.6296 |
| (0.125, −0.167, −0.167) | 1.5802 | 1.6995 | 1.8066 | 3.0494 | 3.3924 | 3.5060 |
| (0.375, −0.417, −0.25) | 1.5855 | 1.7343 | 1.7674 | 3.0496 | 3.3330 | 3.7192 |
| (0.25, −0.333, 0.167) | 1.5231 | 1.7145 | 1.9218 | 3.0750 | 3.3231 | 3.6467 |
| (0.375, −0.25, 0) | 1.5399 | 1.5986 | 1.9216 | 3.0768 | 3.2806 | 3.4935 |
| (0.25, −0.167, 0) | 1.5669 | 1.6476 | 1.8805 | 3.0501 | 3.3141 | 3.4170 |
| (0.438, −0.333, 0.083) | 1.5750 | 1.6046 | 1.9213 | 3.0865 | 3.2496 | 3.6162 |
| (0.312, −0.25, 0.333) | 1.5738 | 1.6600 | 1.8061 | 3.0508 | 3.3710 | 3.7408 |
| (0.25, −0.167, 0.5) | 1.5964 | 1.6480 | 1.7331 | 3.0509 | 3.4601 | 3.7744 |
| (0.312, −0.333, 0.25) | 1.5413 | 1.6871 | 1.8868 | 3.0510 | 3.3096 | 3.7500 |
| (0.312, −0.25, 0.167) | 1.5415 | 1.6397 | 1.9002 | 3.0510 | 3.2935 | 3.6094 |
| (0.375, −0.333, 0.167) | 1.5646 | 1.6439 | 1.9087 | 3.0511 | 3.2680 | 3.6832 |
| (0.312, −0.25, 0.25) | 1.5474 | 1.6516 | 1.8590 | 3.0512 | 3.3280 | 3.6832 |
| (0.375, −0.333, 0.417) | 1.6221 | 1.6743 | 1.7559 | 3.0513 | 3.3586 | 3.8736 |
| (0.312, −0.333, 0.5) | 1.6454 | 1.6554 | 1.7638 | 3.0515 | 3.4020 | 3.9053 |
| (0.375, −0.333, 0.25) | 1.5799 | 1.6622 | 1.8583 | 3.0518 | 3.2960 | 3.7619 |
| (0.438, 0.5, 0.167) | 1.5721 | 1.6620 | 1.9194 | 3.0737 | 3.2379 | 3.7391 |
| (0.375, −0.25, −0.167) | 1.5495 | 1.6404 | 1.8482 | 3.0522 | 3.3269 | 3.5383 |
| (0.5, 0.417, −0.083) | 1.5690 | 1.6368 | 1.9193 | 3.0862 | 3.2399 | 3.6440 |
| (0.375, −0.333, 0.333) | 1.5989 | 1.6743 | 1.8004 | 3.0525 | 3.3307 | 3.8179 |
| (0.438, −0.333, −0.25) | 1.5809 | 1.6674 | 1.8104 | 3.0527 | 3.3061 | 3.6908 |
| (0, 0, 0) | 1.6331 | 1.6627 | 1.8326 | 3.0528 | 3.3413 | 3.3604 |
| (0.375, −0.25, −0.417) | 1.6045 | 1.6397 | 1.7025 | 3.0529 | 3.3927 | 3.8013 |
| (0.312, −0.333, 0.333) | 1.5741 | 1.6924 | 1.8343 | 3.0531 | 3.3461 | 3.8098 |
| (0.438, −0.417, −0.417) | 1.6399 | 1.6968 | 1.7438 | 3.0531 | 3.3238 | 3.9000 |
| (0.5, 0.5, 0.167) | 1.5826 | 1.6658 | 1.8900 | 3.0534 | 3.2464 | 3.7089 |
| (0.375, −0.417, −0.083) | 1.5374 | 1.6916 | 1.8926 | 3.0536 | 3.2895 | 3.5766 |
| (0.312, −0.333, 0.417) | 1.6181 | 1.6816 | 1.7867 | 3.0540 | 3.3805 | 3.8622 |
| (0.125, −0.167, 0) | 1.5941 | 1.7121 | 1.8476 | 3.0544 | 3.3504 | 3.3999 |
| (0.438, −0.333, −0.333) | 1.6031 | 1.6807 | 1.7491 | 3.0546 | 3.3260 | 3.7779 |
| (0.5, 0.5, 0.25) | 1.6068 | 1.6895 | 1.8290 | 3.0547 | 3.2647 | 3.7824 |
| (0, 0, 0.167) | 1.6130 | 1.6990 | 1.8059 | 3.0550 | 3.3515 | 3.4956 |
| (0.375, −0.417, −0.333) | 1.6120 | 1.7116 | 1.7569 | 3.0552 | 3.3485 | 3.8190 |
| (0.438, −0.417, 0.167) | 1.5837 | 1.6526 | 1.9045 | 3.0557 | 3.2467 | 3.7295 |
| (0.125, 0.5, −0.167) | 1.5950 | 1.6864 | 1.9146 | 3.2628 | 3.5753 | 3.6663 |
| (0.438, −0.417, 0.25) | 1.6031 | 1.6758 | 1.8479 | 3.0573 | 3.2683 | 3.8029 |
| (0.125, −0.167, −0.333) | 1.5874 | 1.6976 | 1.7712 | 3.0579 | 3.4839 | 3.7148 |
| (0.375, −0.25, 0.083) | 1.5596 | 1.5945 | 1.9134 | 3.0848 | 3.2721 | 3.5461 |
| (0.438, −0.333, −0.167) | 1.5598 | 1.6421 | 1.8767 | 3.0587 | 3.2852 | 3.6139 |
| (0.438, −0.417, 0.5) | 1.6416 | 1.6976 | 1.7441 | 3.0592 | 3.3262 | 3.9380 |
| (0.125, −0.167, 0.167) | 1.5925 | 1.7151 | 1.8584 | 3.0593 | 3.3467 | 3.5367 |
| (0.5, 0.5, 0.333) | 1.6273 | 1.7033 | 1.7769 | 3.0598 | 3.2849 | 3.8595 |
| (0, 0.333, 0) | 1.5560 | 1.7360 | 1.9117 | 3.2379 | 3.4048 | 3.6441 |
| (0.125, 0.333, 0) | 1.5495 | 1.7200 | 1.9117 | 3.2784 | 3.4103 | 3.6833 |
| (0.438, −0.417, 0.333) | 1.6201 | 1.6913 | 1.7915 | 3.0602 | 3.2947 | 3.8638 |
| (0.25, −0.167, 0.333) | 1.5509 | 1.6525 | 1.8081 | 3.0604 | 3.4027 | 3.6724 |
| (0.25, −0.167, 0.167) | 1.5553 | 1.6379 | 1.8793 | 3.0606 | 3.3132 | 3.5488 |
| (0.25, 0.5, 0.167) | 1.5086 | 1.7520 | 1.9103 | 3.2044 | 3.4178 | 3.6848 |
| (0.438, −0.417, 0.417) | 1.6333 | 1.6984 | 1.7561 | 3.0615 | 3.3161 | 3.9181 |
| (0.125, 0.5, 0) | 1.5468 | 1.7596 | 1.9095 | 3.2656 | 3.4585 | 3.6557 |
| (0.438, 0.5, −0.083) | 1.5542 | 1.6679 | 1.9093 | 3.0732 | 3.2557 | 3.6238 |
| (0.438, −0.333, −0.417) | 1.6177 | 1.6827 | 1.7215 | 3.0623 | 3.3413 | 3.8526 |
| (0.375, −0.417, −0.417) | 1.6373 | 1.6874 | 1.7617 | 3.0624 | 3.3547 | 3.9021 |
| (0, 0.5, 0.167) | 1.5633 | 1.7419 | 1.9091 | 3.2763 | 3.5842 | 3.7320 |
| (0.375, −0.25, 0.5) | 1.6183 | 1.6347 | 1.7058 | 3.0633 | 3.3974 | 3.8489 |
| (0.25, −0.333, −0.167) | 1.5519 | 1.7497 | 1.8013 | 3.0637 | 3.4079 | 3.5536 |
| (0.375, −0.417, 0.25) | 1.5752 | 1.6890 | 1.8824 | 3.0638 | 3.2736 | 3.8155 |
| (0.375, −0.25, −0.083) | 1.5402 | 1.6160 | 1.8995 | 3.0644 | 3.3019 | 3.4901 |
| (0.5, 0.5, 0.417) | 1.6390 | 1.7100 | 1.7514 | 3.0650 | 3.3004 | 3.9228 |
| (0, 0, 0.333) | 1.6124 | 1.6910 | 1.7850 | 3.0651 | 3.4473 | 3.6653 |
| (0.125, −0.167, 0.333) | 1.5955 | 1.6953 | 1.8316 | 3.0659 | 3.4255 | 3.6890 |
| (0.375, −0.417, 0.333) | 1.5963 | 1.6995 | 1.8258 | 3.0667 | 3.3018 | 3.8658 |
| (0.5, 0.5, 0.5) | 1.6424 | 1.7124 | 1.7454 | 3.0671 | 3.3062 | 3.9502 |
| (0.375, −0.417, 0.5) | 1.6468 | 1.6793 | 1.7667 | 3.0674 | 3.3486 | 3.9414 |
| (0.5, 0.417, 0.25) | 1.5906 | 1.6784 | 1.8417 | 3.0680 | 3.2648 | 3.7603 |
| (0.375, −0.417, 0.417) | 1.6239 | 1.6947 | 1.7831 | 3.0687 | 3.3298 | 3.9142 |
| (0.375, 0.333, 0.167) | 1.5295 | 1.6735 | 1.9027 | 3.2686 | 3.3264 | 3.6842 |
| (0, 0.333, 0.167) | 1.5980 | 1.6819 | 1.9024 | 3.2433 | 3.5091 | 3.6894 |
| (0.5, 0.333, 0.167) | 1.5637 | 1.6194 | 1.9024 | 3.1242 | 3.2704 | 3.6406 |
| (0.125, −0.167, 0.5) | 1.6054 | 1.6761 | 1.7875 | 3.0693 | 3.5022 | 3.7560 |
| (0.375, −0.167, 0) | 1.5408 | 1.5690 | 1.9018 | 3.1309 | 3.3110 | 3.4447 |
| (0.25, −0.333, −0.333) | 1.5248 | 1.7044 | 1.7910 | 3.0698 | 3.4479 | 3.7770 |
| (0.5, 0.417, 0.167) | 1.5716 | 1.6507 | 1.9013 | 3.0708 | 3.2491 | 3.6889 |
| (0.438, 0.5, −0.167) | 1.5779 | 1.6969 | 1.8510 | 3.0703 | 3.2736 | 3.6758 |
| (0.438, −0.333, 0.5) | 1.6234 | 1.6847 | 1.7178 | 3.0715 | 3.3482 | 3.8961 |
| (0.5, 0.417, 0.333) | 1.6083 | 1.6969 | 1.7828 | 3.0716 | 3.2833 | 3.8365 |
| (0.438, 0.5, −0.25) | 1.6058 | 1.7170 | 1.7890 | 3.0719 | 3.2927 | 3.7581 |
| (0.125, 0, −0.167) | 1.6099 | 1.6858 | 1.7899 | 3.0721 | 3.3623 | 3.4927 |
| (0.25, −0.333, 0) | 1.5281 | 1.7323 | 1.8923 | 3.0724 | 3.3493 | 3.4895 |
| (0.375, −0.25, 0.417) | 1.6079 | 1.6484 | 1.7257 | 3.0725 | 3.3875 | 3.8085 |
| (0, 0, 0.5) | 1.5236 | 1.6849 | 1.7932 | 3.0735 | 3.5064 | 3.6853 |
| (0.438, 0.5, 0.25) | 1.5909 | 1.6863 | 1.8666 | 3.0743 | 3.2518 | 3.8102 |
| (0.125, 0.333, −0.167) | 1.5720 | 1.7059 | 1.8953 | 3.2612 | 3.5589 | 3.6564 |
| (0.125, 0, −0.333) | 1.6177 | 1.6952 | 1.7367 | 3.0767 | 3.4403 | 3.6890 |
| (0.438, 0.5, −0.333) | 1.6304 | 1.7156 | 1.7565 | 3.0770 | 3.3082 | 3.8476 |
| (0.25, −0.333, 0.333) | 1.5626 | 1.7144 | 1.8564 | 3.0777 | 3.3760 | 3.8041 |
| (0.438, 0.5, 0.333) | 1.6078 | 1.7022 | 1.8091 | 3.0783 | 3.2731 | 3.8723 |
| (0.5, 0.417, 0.417) | 1.6217 | 1.7058 | 1.7492 | 3.0787 | 3.3004 | 3.9002 |
| (0.438, −0.333, 0.417) | 1.6235 | 1.6832 | 1.7297 | 3.0788 | 3.3427 | 3.8847 |
| (0.375, −0.25, 0.333) | 1.5968 | 1.6454 | 1.7702 | 3.0790 | 3.3614 | 3.7473 |
| (0.25, −0.333, 0.5) | 1.6488 | 1.6646 | 1.7892 | 3.0795 | 3.4400 | 3.8936 |
| (0.438, 0.5, −0.417) | 1.6446 | 1.7015 | 1.7560 | 3.0820 | 3.3150 | 3.9205 |
| (0.438, 0.5, 0.417) | 1.6251 | 1.7059 | 1.7723 | 3.0826 | 3.2951 | 3.9251 |
| (0.438, −0.333, 0.333) | 1.6175 | 1.6744 | 1.7641 | 3.0830 | 3.3235 | 3.8248 |
| (0.375, −0.25, 0.25) | 1.5863 | 1.6316 | 1.8266 | 3.0834 | 3.3235 | 3.6886 |
| (0.125, 0, 0) | 1.6187 | 1.6345 | 1.8428 | 3.0838 | 3.3418 | 3.3772 |
| (0.438, 0.5, 0.5) | 1.6409 | 1.7010 | 1.7600 | 3.0843 | 3.3104 | 3.9503 |
| (0.5, 0.417, 0.5) | 1.6322 | 1.7065 | 1.7401 | 3.0848 | 3.3109 | 3.9333 |
| (0.5, 0.417, −0.167) | 1.5882 | 1.6679 | 1.8679 | 3.0852 | 3.2555 | 3.7009 |
| (0.438, −0.333, 0.25) | 1.6045 | 1.6588 | 1.8191 | 3.0853 | 3.2941 | 3.7680 |
| (0.5, 0.417, −0.25) | 1.6115 | 1.6913 | 1.8066 | 3.0857 | 3.2779 | 3.7753 |
| (0.375, −0.25, 0.167) | 1.5767 | 1.6104 | 1.8789 | 3.0862 | 3.2880 | 3.6225 |
| (0.438, −0.333, 0.167) | 1.5886 | 1.6343 | 1.8778 | 3.0868 | 3.2651 | 3.6964 |
| (0.5, 0.417, −0.333) | 1.6299 | 1.7029 | 1.7597 | 3.0875 | 3.2988 | 3.8523 |
| (0.5, 0.417, −0.417) | 1.6368 | 1.7047 | 1.7421 | 3.0878 | 3.3108 | 3.9150 |
| (0.5, 0.167, 0.167) | 1.5320 | 1.5762 | 1.8829 | 3.2208 | 3.3575 | 3.5302 |
| (0.375, −0.167, −0.333) | 1.5615 | 1.6353 | 1.7075 | 3.0916 | 3.3942 | 3.6742 |
| (0.25, 0.333, −0.167) | 1.5692 | 1.6755 | 1.8798 | 3.2779 | 3.5562 | 3.5794 |
| (0.125, 0.333, 0.167) | 1.5686 | 1.7278 | 1.8792 | 3.2845 | 3.5236 | 3.7133 |
| (0.125, 0, 0.5) | 1.5587 | 1.6659 | 1.7746 | 3.0938 | 3.4964 | 3.6896 |

BoltzTraP2 returned 1.9521 eV for the valence band's top and 3.0195 eV for the conduction band's bottom. Their difference is a gap of 1.067 eV, against 1.068 eV in the run that relaxed the cell, which had rVV10 and other settings. A semilocal gap is too narrow, and a hybrid functional widens it by mixing in exact exchange. In separate runs in our DFT code, the dielectric-dependent hybrid of r²SCAN made this state's gap 1.408 eV wider than r²SCAN did, so for transport the two sides were moved that much further apart. That matters only for carriers that heat excites across it, and leaves the masses as they are.

A series can swing between its points, so 36 further k-points beside the edges were calculated and kept out of the fit:

| k | V1 calculated | V1 fitted | C1 calculated | C1 fitted |
| --- | --- | --- | --- | --- |
| (−0.009, −0.495, −0.012) | 1.9334 | 1.9334 | 3.2873 | 3.2873 |
| (0.034, 0.474, −0.009) | 1.9326 | 1.9327 | 3.2871 | 3.2872 |
| (−0.023, 0.484, 0.032) | 1.9328 | 1.9330 | 3.2847 | 3.2850 |
| (0.08, 0.432, 0.059) | 1.9185 | 1.9182 | 3.2873 | 3.2864 |
| (0.241, −0.162, −0.345) | 1.7092 | 1.7075 | 3.0342 | 3.0342 |
| (0.284, −0.193, −0.342) | 1.7049 | 1.7037 | 3.0318 | 3.0318 |
| (0.227, −0.183, −0.302) | 1.7251 | 1.7245 | 3.0274 | 3.0273 |
| (0.329, −0.235, −0.274) | 1.7344 | 1.7347 | 3.0286 | 3.0286 |
| (0.241, −0.162, −0.178) | 1.7844 | 1.7840 | 3.0315 | 3.0315 |
| (0.284, −0.193, −0.175) | 1.7981 | 1.7979 | 3.0319 | 3.0318 |
| (0.227, −0.183, −0.135) | 1.8094 | 1.8112 | 3.0286 | 3.0287 |
| (0.329, −0.235, −0.108) | 1.8668 | 1.8668 | 3.0411 | 3.0410 |
| (0.366, −0.495, 0.155) | 1.9368 | 1.9371 | 3.1259 | 3.1260 |
| (0.409, 0.474, 0.158) | 1.9315 | 1.9315 | 3.1166 | 3.1159 |
| (0.352, 0.484, 0.199) | 1.9218 | 1.9214 | 3.1590 | 3.1571 |
| (0.454, 0.432, 0.226) | 1.8823 | 1.8820 | 3.1017 | 3.1010 |
| (0.366, −0.329, −0.012) | 1.9288 | 1.9288 | 3.0422 | 3.0423 |
| (0.409, −0.359, −0.009) | 1.9398 | 1.9397 | 3.0512 | 3.0511 |
| (0.352, −0.35, 0.032) | 1.9375 | 1.9376 | 3.0444 | 3.0445 |
| (0.454, −0.401, 0.059) | 1.9409 | 1.9409 | 3.0643 | 3.0643 |
| (0.366, −0.329, −0.345) | 1.7358 | 1.7359 | 3.0295 | 3.0295 |
| (0.409, −0.359, −0.342) | 1.7419 | 1.7421 | 3.0372 | 3.0374 |
| (0.352, −0.35, −0.302) | 1.7452 | 1.7432 | 3.0304 | 3.0303 |
| (0.454, −0.401, −0.274) | 1.7969 | 1.7974 | 3.0457 | 3.0457 |
| (0.366, −0.329, −0.178) | 1.8265 | 1.8265 | 3.0260 | 3.0260 |
| (0.409, −0.359, −0.175) | 1.8515 | 1.8516 | 3.0345 | 3.0345 |
| (0.352, −0.35, −0.135) | 1.8514 | 1.8515 | 3.0308 | 3.0308 |
| (0.454, −0.401, −0.108) | 1.9167 | 1.9167 | 3.0521 | 3.0521 |
| (0.491, 0.338, −0.012) | 1.9217 | 1.9215 | 3.1613 | 3.1595 |
| (−0.466, 0.307, −0.009) | 1.9265 | 1.9265 | 3.1307 | 3.1323 |
| (0.477, 0.317, 0.032) | 1.9217 | 1.9218 | 3.1947 | 3.1892 |
| (−0.42, 0.265, 0.059) | 1.9201 | 1.9201 | 3.0987 | 3.0997 |
| (0.491, −0.495, −0.012) | 1.9513 | 1.9513 | 3.0579 | 3.0579 |
| (−0.466, 0.474, −0.009) | 1.9515 | 1.9515 | 3.0575 | 3.0575 |
| (0.477, 0.484, 0.032) | 1.9513 | 1.9513 | 3.0651 | 3.0650 |
| (−0.42, 0.432, 0.059) | 1.9255 | 1.9255 | 3.0500 | 3.0501 |

Over all the bands, weighted by how near each level is to its edge, the root mean square miss is 0.8 meV. The series overshoots the calculated edges by 2 meV at most.

### Valleys and band edges

A valley is a minimum of a band's distance from the gap. Minima with a barrier of under 15 meV between them count as one valley, which is placed at a point of symmetry if it holds one, and its depth is that of its lowest point. These lie within 0.3 eV of their edge. Copies are those that symmetry makes, less any that are joined in that way, and more copies or bands hold more carriers at the same energy.

| Carriers | k | Depth (eV) | Copies | Bands |
| --- | --- | --- | --- | --- |
| holes | (0.5, 0.5, 0) | 0.000 | 1 | 1 |
| holes | (0, 0.5, 0) | 0.018 | 1 | 1 |
| holes | (0.1, −0.4, 0.146) | 0.151 | 2 | 1 |
| electrons | (0.3, −0.267, −0.229) | 0.000 | 2 | 1 |
| electrons | (0.5, 0.5, 0) | 0.211 | 1 | 1 |

The highest valence band is 0.31 eV wide among the calculated points, and the lowest conduction band 0.28 eV.

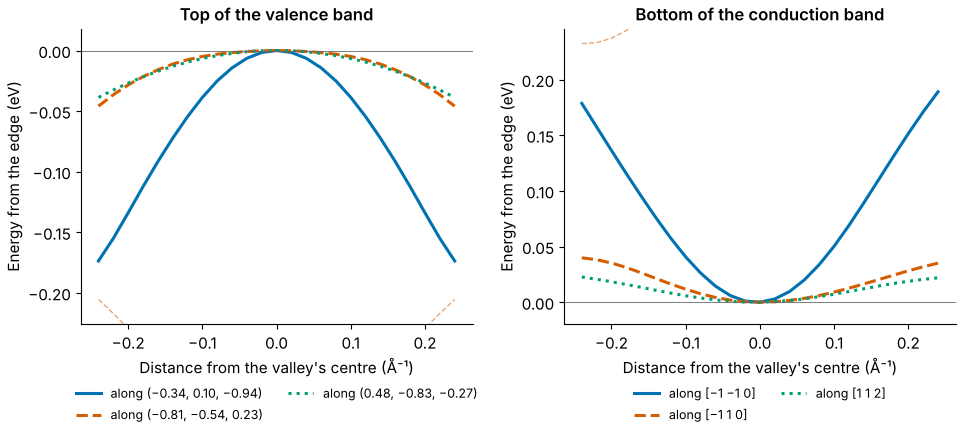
The interpolated bands of TlPd2Cl5 (S10) near each edge, in r²SCAN, along the three principal axes of that side's conductivity. Thick lines are the band at the edge, and thin ones any of the next three that come into view. The two panels have their own scales.

The band at the holes' edge, in eV from that edge, through k = (0.5, 0.5, 0):

| Distance (Å⁻¹) | Along (−0.34, 0.10, −0.94) | Along (−0.81, −0.54, 0.23) | Along (0.48, −0.83, −0.27) |
| --- | --- | --- | --- |
| −0.24 | −0.1737 | −0.0459 | −0.0387 |
| −0.22 | −0.1551 | −0.0365 | −0.0326 |
| −0.20 | −0.1340 | −0.0284 | −0.0269 |
| −0.18 | −0.1124 | −0.0216 | −0.0217 |
| −0.16 | −0.0917 | −0.0159 | −0.0171 |
| −0.14 | −0.0724 | −0.0112 | −0.0130 |
| −0.12 | −0.0546 | −0.0076 | −0.0095 |
| −0.10 | −0.0387 | −0.0049 | −0.0066 |
| −0.08 | −0.0251 | −0.0030 | −0.0042 |
| −0.06 | −0.0143 | −0.0017 | −0.0024 |
| −0.04 | −0.0064 | −0.0008 | −0.0010 |
| −0.02 | −0.0016 | −0.0002 | −0.0002 |
| 0.00 | 0.0000 | 0.0000 | 0.0000 |
| 0.02 | −0.0016 | −0.0002 | −0.0002 |
| 0.04 | −0.0064 | −0.0008 | −0.0010 |
| 0.06 | −0.0143 | −0.0017 | −0.0024 |
| 0.08 | −0.0251 | −0.0030 | −0.0042 |
| 0.10 | −0.0387 | −0.0049 | −0.0066 |
| 0.12 | −0.0546 | −0.0076 | −0.0095 |
| 0.14 | −0.0724 | −0.0112 | −0.0130 |
| 0.16 | −0.0917 | −0.0159 | −0.0171 |
| 0.18 | −0.1124 | −0.0216 | −0.0217 |
| 0.20 | −0.1340 | −0.0284 | −0.0269 |
| 0.22 | −0.1551 | −0.0365 | −0.0326 |
| 0.24 | −0.1737 | −0.0459 | −0.0387 |

Its rise is its mean move away from the gap at ±0.04 Å⁻¹, and a parabola has m/mₑ = 3.81 eV Å² × k² over that rise. These masses are the fitted series' at this one point, and the next section's average over all the warm carriers. A rise that is smaller than the fit's miss of 0.8 meV gives only a rough one.

| Along | Rise (meV) | Mass (mₑ) |
| --- | --- | --- |
| (−0.34, 0.10, −0.94) | 6.40 | 0.95 |
| (−0.81, −0.54, 0.23) | 0.80 | 7.6 |
| (0.48, −0.83, −0.27) | 1.00 | 6.1 |

The band at the electrons' edge, in eV from that edge, through k = (0.3, −0.267, −0.229):

| Distance (Å⁻¹) | Along [−1 −1 0] | Along [−1 1 0] | Along [1 1 2] |
| --- | --- | --- | --- |
| −0.24 | 0.1786 | 0.0399 | 0.0227 |
| −0.22 | 0.1574 | 0.0382 | 0.0206 |
| −0.20 | 0.1363 | 0.0352 | 0.0184 |
| −0.18 | 0.1155 | 0.0312 | 0.0159 |
| −0.16 | 0.0953 | 0.0264 | 0.0134 |
| −0.14 | 0.0758 | 0.0213 | 0.0107 |
| −0.12 | 0.0574 | 0.0163 | 0.0082 |
| −0.10 | 0.0407 | 0.0117 | 0.0058 |
| −0.08 | 0.0263 | 0.0076 | 0.0038 |
| −0.06 | 0.0145 | 0.0043 | 0.0021 |
| −0.04 | 0.0060 | 0.0019 | 0.0008 |
| −0.02 | 0.0011 | 0.0005 | 0.0001 |
| 0.00 | 0.0000 | 0.0000 | 0.0000 |
| 0.02 | 0.0029 | 0.0004 | 0.0005 |
| 0.04 | 0.0096 | 0.0016 | 0.0015 |
| 0.06 | 0.0201 | 0.0035 | 0.0030 |
| 0.08 | 0.0338 | 0.0060 | 0.0050 |
| 0.10 | 0.0503 | 0.0091 | 0.0072 |
| 0.12 | 0.0690 | 0.0126 | 0.0096 |
| 0.14 | 0.0892 | 0.0164 | 0.0121 |
| 0.16 | 0.1101 | 0.0203 | 0.0145 |
| 0.18 | 0.1310 | 0.0243 | 0.0168 |
| 0.20 | 0.1515 | 0.0282 | 0.0188 |
| 0.22 | 0.1709 | 0.0318 | 0.0205 |
| 0.24 | 0.1890 | 0.0351 | 0.0219 |

Its rises and masses are found in the same way.

| Along | Rise (meV) | Mass (mₑ) |
| --- | --- | --- |
| [−1 −1 0] | 7.80 | 0.78 |
| [−1 1 0] | 1.75 | 3.5 |
| [1 1 2] | 1.15 | 5.3 |

### Effective masses

The mass that counts for conduction averages over every valley and band that the carriers occupy. With one time τ between collisions, σ = ne²τ/m, so the calculated σ/τ and n give the tensor 1/m without any knowledge of τ.

For holes at 300 K, BoltzTraP2 returned these densities and conductivities, with σ/τ in 10¹⁶ S/(m s):

| Fermi level into the band (eV) | Holes per cm³ | xx | xy | xz | yy | yz | zz |
| --- | --- | --- | --- | --- | --- | --- | --- |
| −0.260 | 1.03×10¹⁶ | 0.0071 | 0.0004 | 0.0036 | 0.0051 | −0.0015 | 0.0156 |
| −0.240 | 2.24×10¹⁶ | 0.0154 | 0.0009 | 0.0078 | 0.0111 | −0.0032 | 0.0338 |
| −0.220 | 4.86×10¹⁶ | 0.0334 | 0.0020 | 0.0170 | 0.0240 | −0.0070 | 0.0733 |
| −0.200 | 1.05×10¹⁷ | 0.0723 | 0.0043 | 0.0369 | 0.0520 | −0.0152 | 0.1590 |
| −0.180 | 2.28×10¹⁷ | 0.1568 | 0.0094 | 0.0799 | 0.1127 | −0.0329 | 0.3445 |
| −0.160 | 4.95×10¹⁷ | 0.3397 | 0.0204 | 0.1730 | 0.2441 | −0.0712 | 0.7464 |
| −0.140 | 1.07×10¹⁸ | 0.7358 | 0.0442 | 0.3746 | 0.5286 | −0.1543 | 1.6165 |
| −0.120 | 2.32×10¹⁸ | 1.5920 | 0.0957 | 0.8096 | 1.1438 | −0.3340 | 3.4972 |
| −0.100 | 5.01×10¹⁸ | 3.4373 | 0.2072 | 1.7444 | 2.4693 | −0.7218 | 7.5484 |
| −0.080 | 1.08×10¹⁹ | 7.3883 | 0.4484 | 3.7327 | 5.3068 | −1.5550 | 16.2140 |
| −0.060 | 2.31×10¹⁹ | 15.7321 | 0.9682 | 7.8732 | 11.2961 | −3.3271 | 34.4777 |
| −0.040 | 4.85×10¹⁹ | 32.8689 | 2.0803 | 16.1321 | 23.5870 | −7.0214 | 71.8500 |
| −0.020 | 9.93×10¹⁹ | 66.2581 | 4.4223 | 31.3060 | 47.5115 | −14.4462 | 144.2500 |

Between those rows, the 1.0×10¹⁷ holes per cm³ of a net doping of 10¹⁷ have this σ/τ, in the same unit:

```
    0.068661     0.004116     0.034979
    0.004116     0.049334    -0.014392
    0.034979    -0.014392     0.150871
```

Dividing by ne²/mₑ = 0.2818, also in that unit, gives 1/m in 1/mₑ:

```
    0.24366     0.01461     0.12413
    0.01461     0.17507    -0.05107
    0.12413    -0.05107     0.53539
```

Its principal masses are 1.7 along (0.34, −0.10, 0.94), 4.6 along (0.81, 0.54, −0.23) and 6.7 along (−0.48, 0.83, 0.27). The conductivity mass of grains side by side is their harmonic mean, 3.14 mₑ. The Fermi level lies 0.201 eV from the edge, inside the gap, where one parabolic band of free electrons would hold 1.04×10¹⁶ per cm³. The density-of-states mass is therefore (1.00×10¹⁷/1.04×10¹⁶)^(2/3) = 4.52 mₑ.

With four different tenths of the k-points left out of the fit, though never the two at the edges, the conductivity mass is 3.119, 3.142, 3.149 and 3.167. Its largest change, 0.025 mₑ, is taken as the error from the sampling.

For electrons at 300 K, BoltzTraP2 returned these densities and conductivities, with σ/τ in 10¹⁶ S/(m s):

| Fermi level into the band (eV) | Electrons per cm³ | xx | xy | xz | yy | yz | zz |
| --- | --- | --- | --- | --- | --- | --- | --- |
| −0.265 | 1.13×10¹⁶ | 0.0126 | 0.0147 | 0.0001 | 0.0260 | −0.0001 | 0.0010 |
| −0.245 | 2.45×10¹⁶ | 0.0273 | 0.0318 | 0.0002 | 0.0563 | −0.0002 | 0.0021 |
| −0.225 | 5.31×10¹⁶ | 0.0591 | 0.0690 | 0.0004 | 0.1221 | −0.0003 | 0.0045 |
| −0.205 | 1.15×10¹⁷ | 0.1280 | 0.1495 | 0.0009 | 0.2646 | −0.0007 | 0.0098 |
| −0.185 | 2.49×10¹⁷ | 0.2775 | 0.3239 | 0.0019 | 0.5734 | −0.0015 | 0.0212 |
| −0.165 | 5.41×10¹⁷ | 0.6013 | 0.7019 | 0.0040 | 1.2425 | −0.0033 | 0.0460 |
| −0.145 | 1.17×10¹⁸ | 1.3025 | 1.5205 | 0.0087 | 2.6915 | −0.0072 | 0.0995 |
| −0.125 | 2.53×10¹⁸ | 2.8187 | 3.2912 | 0.0188 | 5.8254 | −0.0156 | 0.2151 |
| −0.105 | 5.48×10¹⁸ | 6.0881 | 7.1122 | 0.0404 | 12.5866 | −0.0339 | 0.4635 |
| −0.085 | 1.18×10¹⁹ | 13.0962 | 15.3150 | 0.0861 | 27.0948 | −0.0741 | 0.9918 |
| −0.065 | 2.52×10¹⁹ | 27.9300 | 32.7332 | 0.1795 | 57.8722 | −0.1627 | 2.0913 |
| −0.045 | 5.32×10¹⁹ | 58.5269 | 68.8971 | 0.3583 | 121.6460 | −0.3617 | 4.2816 |

Between those rows, the 1.0×10¹⁷ electrons per cm³ of a net doping of 10¹⁷ have this σ/τ, in the same unit:

```
    0.1113     0.1299     0.0007
    0.1299     0.2299    -0.0006
    0.0007    -0.0006     0.0085
```

Dividing by ne²/mₑ = 0.2818, also in that unit, gives 1/m in 1/mₑ:

```
    0.395     0.461     0.003
    0.461     0.816    -0.002
    0.003    -0.002     0.030
```

Its principal masses are 0.90 along [1 1 0], 10 along [1 −1 0] and over 30 along [1 1 2]. The conductivity mass of grains side by side is their harmonic mean, 2.42 mₑ. The Fermi level lies 0.209 eV from the edge, inside the gap, where one parabolic band of free electrons would hold 7.72×10¹⁵ per cm³. The density-of-states mass is therefore (1.00×10¹⁷/7.72×10¹⁵)^(2/3) = 5.52 mₑ.

With four different tenths of the k-points left out of the fit, though never the two at the edges, the conductivity mass is 2.426, 2.420, 2.417 and 2.416. Its largest change, 0.0085 mₑ, is taken as the error from the sampling. BoltzTraP2's four fits and sums, for both carriers, took 26 s on 4 CPUs (AMD EPYC).

Hotter carriers reach further from the edge, where a band is no longer a parabola and other valleys begin:

| Carriers | T (K) | Lightest | Middle | Heaviest | Conductivity mass | Density-of-states mass |
| --- | --- | --- | --- | --- | --- | --- |
| holes | 300 | 1.71 | 4.58 | 6.66 | 3.14 | 4.52 |
| holes | 600 | 2.77 | 6.08 | 10.6 | 4.84 | 5.01 |
| holes | 900 | 4.03 | 7.77 | 14.0 | 6.69 | 5.13 |
| electrons | 300 | 0.899 | 10.1 | over 30 | 2.42 | 5.52 |
| electrons | 600 | 1.12 | 14.5 | over 30 | 3.06 | 4.96 |
| electrons | 900 | 1.45 | 15.3 | over 30 | 3.86 | 4.53 |

### The undoped crystal

A band holds carriers as N = 2(m kT/2πħ²)^(3/2) levels at its edge would, with m the density-of-states mass above. Heat then excites nᵢ = √(N_c N_v) exp(−E_g/2kT) of each kind. The gap is 1.067 + 1.408 = 2.475 eV, with the correction from the dielectric-dependent hybrid of r²SCAN, and is kept at its value for atoms at rest. Hybrids differ in how much exact exchange they mix in, and so in the gap. In the calculation of this polymorph's optics, HSE06 widens it by 2.138 − 1.068 = 1.070 eV. That would multiply nᵢ at 300 K by exp((1.408 − 1.070) eV/2kT), which is about 690, and shows how uncertain nᵢ is.

| T (K) | N_c (per cm³) | N_v (per cm³) | E_g/2kT | nᵢ (per cm³) | Fermi level above the valence top (eV) |
| --- | --- | --- | --- | --- | --- |
| 300 | 3.25×10²⁰ | 2.41×10²⁰ | 47.88 | 0.452 | 1.234 |
| 600 | 7.85×10²⁰ | 7.96×10²⁰ | 23.94 | 3.17×10¹⁰ | 1.238 |
| 900 | 1.26×10²¹ | 1.52×10²¹ | 15.96 | 1.62×10¹⁴ | 1.245 |

### Limits

A mass's error bar is its largest change when a tenth of the k-points is left out of the fit. That covers the sampling alone, and not the functional or the model. Along [1 −1 0] and [1 1 2] the electrons' mass is over 3, so their motion that way would be by hopping, and band transport's values along it aren't to be believed. Spin–orbit coupling is left out of S10, though heavy elements make up much of a band edge in the run that relaxed the cell, so that side's mass is uncertain. No Boltzmann mobility is given for holes. The holes' conductivity mass is over 3 electron masses, so they would go only about an atomic spacing between collisions, and band transport doesn't describe them. No Boltzmann mobility is given for electrons. It would need the static permittivity and the elastic constants of this cell from DFT. Whether the crystal can be doped is a question for its defects.

## Thermoelectric transport in TlPd2Cl5 (S10)

The bands are VASP's, in r²SCAN, with a Hubbard U where the polymorph has one.

The values are those of state S10, which stands for the polymorph. The bands, and any rates of scattering, are those of the calculation of the carriers.

### From the bands alone

The Seebeck coefficient S is the mean entropy that a carrier takes with it, over its charge. It depends on how the time between collisions changes with energy, and not on its size, so with few carriers, all of one kind, the bands nearly settle it. Rigid bands are filled to each doping. Two simple models show how much it hangs on the scattering: one time for all carriers, and a rate in proportion to the density of states, as sound waves give. σ/τ is the conductivity for each second of that one time. A mean S is tr(σS)/tr σ, in which each direction counts by its conductivity, so off-diagonal terms can put it outside the three entries shown. The second model's rate can turn the sign of S, which is that model's doing and no prediction. Where heat excites about as many carriers as the doping gives, electrons and holes cancel in S, which then hangs on the gap and on the ratio of their times.

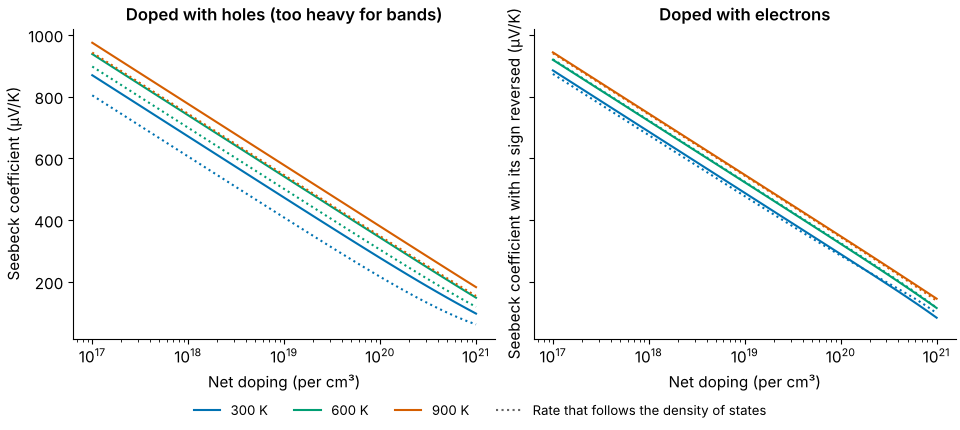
The Seebeck coefficient of TlPd2Cl5 (S10) from its bands alone, for grains side by side. Solid lines give every carrier the same time between collisions, and dotted ones a rate of scattering in proportion to the density of states. Where the carriers are too heavy for bands, the values are only formal.

With holes, which are too heavy for band transport, so that these are formal values, BoltzTraP2's sums give the following, with S in μV/K:

| T (K) | Net doping per cm³ | Fermi level into the band (eV) | S xx | S yy | S zz | Mean S | Mean S in the second model | σ/τ (S/(m s)) |
| --- | --- | --- | --- | --- | --- | --- | --- | --- |
| 300 | 10¹⁷ | −0.201 | +877 | +866 | +875 | +869 | +804 | 8.96×10¹⁴ |
| 300 | 3×10¹⁷ | −0.173 | +783 | +772 | +781 | +774 | +709 | 2.69×10¹⁵ |
| 300 | 10¹⁸ | −0.142 | +679 | +668 | +677 | +671 | +606 | 8.96×10¹⁵ |
| 300 | 3×10¹⁸ | −0.113 | +584 | +573 | +582 | +576 | +511 | 2.69×10¹⁶ |
| 300 | 10¹⁹ | −0.082 | +481 | +470 | +479 | +473 | +408 | 8.93×10¹⁶ |
| 300 | 3×10¹⁹ | −0.053 | +386 | +376 | +385 | +379 | +315 | 2.66×10¹⁷ |
| 300 | 10²⁰ | −0.020 | +283 | +273 | +283 | +277 | +216 | 8.66×10¹⁷ |
| 300 | 3×10²⁰ | +0.014 | +190 | +182 | +194 | +188 | +134 | 2.43×10¹⁸ |
| 300 | 10²¹ | +0.063 | +95 | +88 | +101 | +97 | +62 | 6.59×10¹⁸ |
| 600 | 10¹⁷ | −0.464 | +950 | +940 | +933 | +938 | +897 | 5.83×10¹⁴ |
| 600 | 3×10¹⁷ | −0.408 | +855 | +846 | +839 | +843 | +803 | 1.75×10¹⁵ |
| 600 | 10¹⁸ | −0.345 | +752 | +742 | +735 | +739 | +699 | 5.83×10¹⁵ |
| 600 | 3×10¹⁸ | −0.289 | +657 | +647 | +640 | +645 | +604 | 1.75×10¹⁶ |
| 600 | 10¹⁹ | −0.226 | +553 | +543 | +536 | +541 | +501 | 5.82×10¹⁶ |
| 600 | 3×10¹⁹ | −0.169 | +459 | +449 | +442 | +446 | +406 | 1.74×10¹⁷ |
| 600 | 10²⁰ | −0.105 | +356 | +346 | +338 | +343 | +304 | 5.71×10¹⁷ |
| 600 | 3×10²⁰ | −0.045 | +262 | +253 | +243 | +249 | +212 | 1.65×10¹⁸ |
| 600 | 10²¹ | +0.031 | +165 | +156 | +139 | +148 | +118 | 4.80×10¹⁸ |
| 900 | 10¹⁷ | −0.747 | +995 | +986 | +962 | +974 | +942 | 4.21×10¹⁴ |
| 900 | 3×10¹⁷ | −0.661 | +900 | +891 | +867 | +880 | +848 | 1.26×10¹⁵ |
| 900 | 10¹⁸ | −0.568 | +796 | +787 | +763 | +776 | +744 | 4.21×10¹⁵ |
| 900 | 3×10¹⁸ | −0.483 | +702 | +693 | +668 | +681 | +649 | 1.26×10¹⁶ |
| 900 | 10¹⁹ | −0.389 | +598 | +589 | +565 | +578 | +546 | 4.21×10¹⁶ |
| 900 | 3×10¹⁹ | −0.304 | +503 | +495 | +470 | +483 | +451 | 1.26×10¹⁷ |
| 900 | 10²⁰ | −0.209 | +400 | +391 | +366 | +379 | +348 | 4.15×10¹⁷ |
| 900 | 3×10²⁰ | −0.121 | +306 | +298 | +271 | +285 | +254 | 1.21×10¹⁸ |
| 900 | 10²¹ | −0.016 | +206 | +198 | +166 | +182 | +154 | 3.65×10¹⁸ |

With four different tenths of the k-points left out of the fit, the mean S at 300 K and 10¹⁹ holes per cm³ is +471.9, +472.3, +471.7 and +472.1.

With electrons, BoltzTraP2's sums give the following, with S in μV/K:

| T (K) | Net doping per cm³ | Fermi level into the band (eV) | S xx | S yy | S zz | Mean S | Mean S in the second model | σ/τ (S/(m s)) |
| --- | --- | --- | --- | --- | --- | --- | --- | --- |
| 300 | 10¹⁷ | −0.209 | −857 | −881 | −821 | −885 | −873 | 1.17×10¹⁵ |
| 300 | 3×10¹⁷ | −0.181 | −762 | −786 | −726 | −790 | −779 | 3.50×10¹⁵ |
| 300 | 10¹⁸ | −0.150 | −658 | −682 | −622 | −686 | −675 | 1.17×10¹⁶ |
| 300 | 3×10¹⁸ | −0.121 | −564 | −588 | −528 | −592 | −580 | 3.50×10¹⁶ |
| 300 | 10¹⁹ | −0.090 | −460 | −484 | −424 | −488 | −477 | 1.16×10¹⁷ |
| 300 | 3×10¹⁹ | −0.061 | −365 | −389 | −330 | −393 | −384 | 3.48×10¹⁷ |
| 300 | 10²⁰ | −0.028 | −262 | −285 | −227 | −289 | −285 | 1.15×10¹⁸ |
| 300 | 3×10²⁰ | +0.006 | −170 | −189 | −136 | −194 | −199 | 3.34×10¹⁸ |
| 300 | 10²¹ | +0.060 | −78 | −80 | −54 | −83 | −98 | 9.95×10¹⁸ |
| 600 | 10¹⁷ | −0.464 | −937 | −915 | −946 | −919 | −921 | 9.20×10¹⁴ |
| 600 | 3×10¹⁷ | −0.407 | −842 | −820 | −852 | −824 | −826 | 2.76×10¹⁵ |
| 600 | 10¹⁸ | −0.345 | −739 | −716 | −748 | −721 | −722 | 9.20×10¹⁵ |
| 600 | 3×10¹⁸ | −0.288 | −644 | −622 | −653 | −626 | −628 | 2.76×10¹⁶ |
| 600 | 10¹⁹ | −0.225 | −540 | −518 | −550 | −522 | −524 | 9.19×10¹⁶ |
| 600 | 3×10¹⁹ | −0.168 | −446 | −423 | −456 | −427 | −429 | 2.75×10¹⁷ |
| 600 | 10²⁰ | −0.104 | −343 | −318 | −356 | −323 | −325 | 9.07×10¹⁷ |
| 600 | 3×10²⁰ | −0.041 | −253 | −221 | −273 | −226 | −229 | 2.64×10¹⁸ |
| 600 | 10²¹ | +0.043 | −165 | −110 | −215 | −115 | −115 | 7.78×10¹⁸ |
| 900 | 10¹⁷ | −0.732 | −1001 | −935 | −1089 | −943 | −940 | 7.31×10¹⁴ |
| 900 | 3×10¹⁷ | −0.647 | −906 | −840 | −995 | −848 | −846 | 2.19×10¹⁵ |
| 900 | 10¹⁸ | −0.553 | −802 | −737 | −891 | −745 | −742 | 7.31×10¹⁵ |
| 900 | 3×10¹⁸ | −0.468 | −708 | −642 | −796 | −650 | −647 | 2.19×10¹⁶ |
| 900 | 10¹⁹ | −0.375 | −604 | −538 | −693 | −546 | −543 | 7.30×10¹⁶ |
| 900 | 3×10¹⁹ | −0.289 | −510 | −443 | −599 | −451 | −448 | 2.18×10¹⁷ |
| 900 | 10²⁰ | −0.194 | −407 | −339 | −498 | −347 | −344 | 7.20×10¹⁷ |
| 900 | 3×10²⁰ | −0.103 | −315 | −242 | −411 | −251 | −248 | 2.09×10¹⁸ |
| 900 | 10²¹ | +0.011 | −221 | −132 | −329 | −145 | −138 | 6.20×10¹⁸ |

With four different tenths of the k-points left out of the fit, the mean S at 300 K and 10¹⁹ electrons per cm³ is −488.0, −487.3, −488.2 and −487.9.

### Limits

The error bar on a Seebeck coefficient from the bands alone is its largest change when a tenth of the k-points is left out of the fit. That covers the sampling alone, and not the functional or the model. Along [1 −1 0] and [1 1 2] the electrons' mass is over 3, so their motion that way would be by hopping, and band transport's values along it aren't to be believed. Spin–orbit coupling is left out of S10, though heavy elements make up much of a band edge in the run that relaxed the cell, so that side's mass is uncertain. No power factor is given for holes. The holes' conductivity mass is over 3 electron masses, so they would go only about an atomic spacing between collisions, and band transport doesn't describe them. No power factor is given for electrons. It would need the static permittivity and the elastic constants of this cell from DFT. The holes are so heavy that they may hop, and the Seebeck coefficient of a band then doesn't apply. The bands are taken as rigid, and as they are at 0 K. Whether the crystal can be doped so far, or survives these temperatures, isn't decided here.
